# Simulated properties of Na3Li3In3Ga3Cu4C4, polymorph F1

The nominal charges in Na3Li3In3Ga3Cu4C4 are Na +1, Li +1, In +1, Ga +1, Cu +1 and C -4. A structure search gave the polymorphs and their orderings their names. “The learned potential” is the interatomic potential of that search. These logs supplement a report on the compound, whose other calculations supply the inputs that aren't derived here.

F1-1, one ordering of polymorph F1, as partly relaxed in r²SCAN+rVV10 with no U, in fractional coordinates:
P1; a 6.310, b 9.313, c 17.462, α 92.2, β 98.0, γ 102.2
Na 0.530 0.540 0.620
Na 0.682 0.854 0.492
Na 0.084 0.318 0.220
Na 0.564 0.255 0.222
Na 0.005 0.533 0.507
Na 0.913 0.211 0.605
Na 0.354 0.188 0.490
Na 0.949 0.005 0.360
Na 0.237 0.875 0.605
Li 0.654 0.342 0.388
Li 0.120 0.980 0.181
Li 0.575 0.854 0.174
Li 0.455 0.005 0.381
Li 0.179 0.378 0.393
Li 0.287 0.698 0.396
Li 0.824 0.637 0.219
Li 0.789 0.648 0.379
Li 0.311 0.653 0.251
In 0.137 0.231 0.045
In 0.417 0.511 0.117
In 0.321 0.395 0.792
In 0.064 0.586 0.694
In 0.446 0.210 0.669
In 0.370 0.976 0.046
In 0.620 0.056 0.803
In 0.123 0.066 0.769
In 0.751 0.870 0.674
Ga 0.785 0.381 0.773
Ga 0.729 0.346 0.074
Ga 0.464 0.728 0.782
Ga 0.919 0.750 0.808
Ga 0.708 0.346 0.924
Ga 0.016 0.001 0.922
Ga 0.817 0.871 0.055
Ga 0.383 0.682 0.975
Ga 0.114 0.711 0.107
Cu 0.670 0.575 0.875
Cu 0.049 0.494 0.003
Cu 0.022 0.747 0.958
Cu 0.017 0.261 0.881
Cu 0.361 0.161 0.918
Cu 0.372 0.423 0.952
Cu 0.776 0.104 0.102
Cu 0.307 0.884 0.880
Cu 0.670 0.828 0.913
Cu 0.706 0.091 0.958
Cu 0.073 0.544 0.864
Cu 0.728 0.597 0.026
C 0.403 0.545 0.478
C 0.576 0.523 0.456
C 0.251 0.111 0.282
C 0.324 0.210 0.336
C 0.756 0.147 0.452
C 0.934 0.241 0.456
C 0.667 0.778 0.283
C 0.558 0.814 0.333
C 0.224 0.902 0.457
C 0.055 0.802 0.456
C 0.051 0.543 0.308
C 0.875 0.452 0.311
Na has 2 to 8 C at 2.50–3.03 Å; Li has 1 to 6 C at 2.07–2.64 Å; C–C contacts of 1.25–1.26 Å; Ga–Cu contacts of 2.37–2.41 Å; Cu–Cu contacts of 2.42–2.50 Å.
By those neighbours, the Na polyhedra share corners, edges and faces with one another and form sheets; the Li polyhedra share corners, edges and faces with one another and form sheets; no two In share an anion; no two Ga share an anion; no two Cu share an anion. All the bonds between cations and anions together form isolated groups and sheets.

A calculation below may use another cell or other axes, or relax the structure again.

## Charges and bonding of Na3Li3In3Ga3Cu4C4 in polymorph F1

Values are for ordering F1-1 (P1) alone. It stands for 99% of this polymorph's weight at 300 K, which includes any orderings that have no DFT of their own.

Bader's analysis divides space at the surfaces across which the electron density has no gradient, so that each nucleus has a basin. The basins were found in the density of all electrons, rebuilt from the projector-augmented waves, with the weights of Yu and Trinkle in critic2. The smooth valence density was then added up in them, since a grid can't resolve the cusps at the nuclei.

The cell has 60 atoms, and these vectors in Å, which fix the axes x, y and z and all fractional coordinates: a₁ = (6.3100, 0.0031, -0.0037); a₂ = (-1.9647, 9.1039, 0.0038); a₃ = (-2.4203, -1.2233, 17.2504). The density is that of r²SCAN+rVV10 in VASP at 600 eV, on a 6×4×2 mesh of k-points, and is tabulated on a grid of 108×160×300 points.

```
       N       E                     dE             d eps       ncg     rms          rms(c)
DAV:   1    -0.612881794394E+03   -0.61288E+03   -0.13036E+01 27256   0.259E+01    0.125E+01
DAV:   2    -0.612699188874E+03    0.18261E+00   -0.97105E+00 28912   0.355E+01    0.853E+00
DAV:   3    -0.612138295118E+03    0.56089E+00   -0.24441E+00 29912   0.213E+01    0.259E+00
DAV:   4    -0.612134168782E+03    0.41263E-02   -0.54498E-01 31888   0.708E+00    0.212E+00
DAV:   5    -0.612148387649E+03   -0.14219E-01   -0.22031E-01 33512   0.307E+00    0.154E+00
DAV:   6    -0.612148834767E+03   -0.44712E-03   -0.71719E-02 28504   0.361E+00    0.963E-01
DAV:   7    -0.612149211126E+03   -0.37636E-03   -0.28033E-02 32272   0.234E+00    0.543E-01
DAV:   8    -0.612148446889E+03    0.76424E-03   -0.15610E-02 30824   0.152E+00    0.336E-01
DAV:   9    -0.612148647001E+03   -0.20011E-03   -0.65829E-03 32664   0.617E-01    0.253E-01
DAV:  10    -0.612148611090E+03    0.35911E-04   -0.19547E-03 31040   0.488E-01    0.130E-01
DAV:  11    -0.612148603770E+03    0.73198E-05   -0.70664E-04 27808   0.233E-01    0.788E-02
DAV:  12    -0.612148562089E+03    0.41681E-04   -0.19363E-04 21480   0.175E-01    0.642E-02
DAV:  13    -0.612148469550E+03    0.92540E-04   -0.65764E-05 15328   0.122E-01    0.302E-02
DAV:  14    -0.612148483783E+03   -0.14233E-04   -0.34819E-05 12768   0.972E-02
   1 F= -.61214848E+03 E0= -.61212870E+03  d E =-.395722E-01
```

This is critic2's table, with the atoms in order of atomic number. Volumes are in bohr³, each of 0.14818 Å³. The last column has the valence electrons in each basin, and the columns cp, ncp and mult, which label the sites, aren't used. Nor are Pop and Lap, the sums of the whole density and its Laplacian, which the cusps spoil.

```
* Integrated atomic properties
# Integrable properties 1 to 4
# Id   cp   ncp   Name  Z   mult     Volume            Pop             Lap          electrons
  1    1    1      Li   3   --   2.34279186E+01  2.12308424E+00 -5.40118362E-03  2.12354909E+00
  2    2    2      Li   3   --   2.75827222E+01  2.13382024E+00  6.27970584E-02  2.13389748E+00
  3    3    3      Li   3   --   2.77269929E+01  2.13280134E+00  1.00806036E-01  2.13249243E+00
  4    4    4      Li   3   --   2.36084201E+01  2.12370366E+00  2.59157780E-01  2.12372502E+00
  5    5    5      Li   3   --   2.37557832E+01  2.12032415E+00  5.28155135E-02  2.12058874E+00
  6    6    6      Li   3   --   2.30867163E+01  2.12403300E+00  1.06379219E-02  2.12377848E+00
  7    7    7      Li   3   --   2.68823630E+01  2.12528383E+00  1.63896684E-02  2.12378852E+00
  8    8    8      Li   3   --   2.34002024E+01  2.12071820E+00  6.74512605E-02  2.12102779E+00
  9    9    9      Li   3   --   2.56121495E+01  2.13510346E+00  1.60369391E-02  2.13547919E+00
  10   10   10     C    6   --   1.37174427E+02  6.49891785E+00 -3.80825799E-01  4.50096087E+00
  11   11   11     C    6   --   1.40812385E+02  6.46202348E+00  1.02647224E-01  4.45857965E+00
  12   12   12     C    6   --   1.51279281E+02  6.49228612E+00  1.15938290E-01  4.48823098E+00
  13   13   13     C    6   --   1.31400017E+02  6.54468440E+00 -6.08122855E-02  4.54030217E+00
  14   14   14     C    6   --   1.49080459E+02  6.76168505E+00 -6.96586107E-01  4.76581495E+00
  15   15   15     C    6   --   1.40258912E+02  6.45295370E+00  2.42909257E-02  4.45090004E+00
  16   16   16     C    6   --   1.40402745E+02  6.46670506E+00 -2.20195106E-02  4.46327136E+00
  17   17   17     C    6   --   1.34648300E+02  6.53002169E+00 -1.19003567E-01  4.52589245E+00
  18   18   18     C    6   --   1.35743869E+02  6.46822160E+00 -1.91588918E-01  4.46246586E+00
  19   19   19     C    6   --   1.32151000E+02  6.43811571E+00  1.89126065E-01  4.43770448E+00
  20   20   20     C    6   --   1.36064891E+02  6.56047698E+00 -1.66476730E-01  4.56636018E+00
  21   21   21     C    6   --   1.37510845E+02  6.44677973E+00 -6.70017247E-02  4.45035097E+00
  22   22   22     Na   11  --   7.06518218E+01  1.01521659E+01 -1.09100585E+00  6.18070048E+00
  23   23   23     Na   11  --   6.79959833E+01  1.00753421E+01 -6.84262851E-01  6.16069101E+00
  24   24   24     Na   11  --   6.52931938E+01  1.05837134E+01 -6.66241488E-02  6.18946234E+00
  25   25   25     Na   11  --   7.00861254E+01  1.01551669E+01  6.43628643E-02  6.18791816E+00
  26   26   26     Na   11  --   6.73823103E+01  1.01176111E+01 -6.93911246E-01  6.16675379E+00
  27   27   27     Na   11  --   7.51197716E+01  1.01108093E+01 -1.93215725E-01  6.17424199E+00
  28   28   28     Na   11  --   6.69032775E+01  1.02901706E+01  3.57524361E-01  6.16560655E+00
  29   29   29     Na   11  --   6.45564164E+01  1.01075795E+01  4.07698149E-02  6.15151795E+00
  30   30   30     Na   11  --   7.18596521E+01  1.01223222E+01  4.11656222E-02  6.18042705E+00
  31   31   31     Cu   29  --   8.85965230E+01  2.85566188E+01 -2.26456663E+00  1.12202231E+01
  32   32   32     Cu   29  --   8.92968963E+01  3.06070881E+01  2.61304071E+00  1.12312796E+01
  33   33   33     Cu   29  --   8.29264472E+01  2.79426127E+01 -8.45119563E-01  1.12026172E+01
  34   34   34     Cu   29  --   9.12703099E+01  2.89401970E+01 -4.99893217E-01  1.12265272E+01
  35   35   35     Cu   29  --   9.06312725E+01  2.89241635E+01 -1.43691683E+00  1.12106842E+01
  36   36   36     Cu   29  --   8.66669855E+01  2.82594826E+01  1.52361031E+00  1.11949712E+01
  37   37   37     Cu   29  --   1.66010178E+02  2.91016215E+01  1.37049575E+00  1.16655687E+01
  38   38   38     Cu   29  --   9.24129722E+01  2.89733331E+01 -2.63485624E-01  1.11906809E+01
  39   39   39     Cu   29  --   8.41785126E+01  2.82985932E+01  7.96577699E-01  1.12461596E+01
  40   40   40     Cu   29  --   8.80382093E+01  2.82425943E+01 -2.87364892E+00  1.11994074E+01
  41   41   41     Cu   29  --   8.80274073E+01  3.25532159E+01  1.08170162E+00  1.11204775E+01
  42   42   42     Cu   29  --   9.41017250E+01  2.82812416E+01  6.24351503E-01  1.12269171E+01
  43   43   43     Ga   31  --   1.38197469E+02  3.32431532E+01 -1.38340423E+00  1.30987444E+01
  44   44   44     Ga   31  --   1.41305135E+02  2.99147271E+01 -4.41230593E-01  1.30318302E+01
  45   45   45     Ga   31  --   1.36286092E+02  2.98922215E+01  3.36473112E-01  1.30666237E+01
  46   46   46     Ga   31  --   1.14298968E+02  3.02509360E+01 -9.42735165E-02  1.29923105E+01
  47   47   47     Ga   31  --   9.34790018E+01  2.99554852E+01  1.01696023E+00  1.28832726E+01
  48   48   48     Ga   31  --   9.42739656E+01  2.97750171E+01  8.66081700E-02  1.29503686E+01
  49   49   49     Ga   31  --   1.33267378E+02  3.00400465E+01  1.70587410E-01  1.30938199E+01
  50   50   50     Ga   31  --   9.89444957E+01  2.99132792E+01  1.28385624E-01  1.28699328E+01
  51   51   51     Ga   31  --   1.90833619E+02  3.10061056E+01 -7.95060985E-02  1.35178392E+01
  52   52   52     In   49  --   1.56034033E+02  4.76705891E+01 -5.88660063E-01  1.28895140E+01
  53   53   53     In   49  --   2.16160962E+02  5.89179453E+01 -2.05882761E+00  1.33583573E+01
  54   54   54     In   49  --   1.52165711E+02  4.72118242E+01  4.97058964E-01  1.28732655E+01
  55   55   55     In   49  --   2.58316519E+02  5.42916003E+01  1.35529781E+00  1.33838802E+01
  56   56   56     In   49  --   2.71903088E+02  4.79629621E+01  7.27315387E-01  1.35107445E+01
  57   57   57     In   49  --   1.68538199E+02  4.82328289E+01  2.00974280E+00  1.29901843E+01
  58   58   58     In   49  --   1.45518647E+02  7.21310568E+01  3.04597469E+00  1.27992242E+01
  59   59   59     In   49  --   1.68037212E+02  4.73199700E+01 -1.96410127E+00  1.29820400E+01
  60   60   60     In   49  --   2.66315363E+02  5.18972563E+01  3.36791671E-01  1.34829233E+01
  61    --   --    ??   --  --   1.68441458E+01  8.34942068E-01 -1.98799996E-03  8.35467662E-01
  62    --   --    ??   --  --   1.42527748E+01  7.35811855E-01 -1.02880892E-02  7.36138869E-01
  63    --   --    ??   --  --   1.65449094E+01  7.81316845E-01 -7.66222636E-03  7.81919271E-01
  64    --   --    ??   --  --   1.71607341E+01  8.31851170E-01  3.56527837E-04  8.32457518E-01
  65    --   --    ??   --  --   1.43121644E+01  7.84127415E-01  1.84516604E-02  7.84711906E-01
  66    --   --    ??   --  --   1.09371238E+01  5.12121215E-01 -9.39089214E-03  5.12437071E-01
------------------------------------------------------------------------------------------------
  Sum                            6.68754410E+03  1.29176456E+03 -2.61621332E-11  5.04000001E+02
```

critic2 took 22.7 s, reading the grids included, with 16 threads (AMD EPYC).

The basins hold 504.000 of the cell's 504 valence electrons, and fill 990.99 of its 990.99 Å³. An atom's charge is the valence count that the calculation gives it, less the electrons N in its basin. Its radius is that of a sphere of the basin's volume.

| Site | Atoms | Fractional position | Valence | N | Charge (e) | Volume (Å³) | Radius (Å) |
| --- | --- | --- | --- | --- | --- | --- | --- |
| Na1 | 1 | 0.530 0.540 0.620 | 7 | 6.181 | +0.819 | 10.47 | 1.36 |
| Na2 | 1 | 0.682 0.854 0.492 | 7 | 6.161 | +0.839 | 10.08 | 1.34 |
| Na3 | 1 | 0.084 0.318 0.220 | 7 | 6.189 | +0.811 | 9.68 | 1.32 |
| Na4 | 1 | 0.564 0.255 0.222 | 7 | 6.188 | +0.812 | 10.39 | 1.35 |
| Na5 | 1 | 0.005 0.533 0.507 | 7 | 6.167 | +0.833 | 9.98 | 1.34 |
| Na6 | 1 | 0.913 0.211 0.605 | 7 | 6.174 | +0.826 | 11.13 | 1.39 |
| Na7 | 1 | 0.354 0.188 0.490 | 7 | 6.166 | +0.834 | 9.91 | 1.33 |
| Na8 | 1 | 0.949 0.005 0.360 | 7 | 6.152 | +0.848 | 9.57 | 1.32 |
| Na9 | 1 | 0.237 0.875 0.605 | 7 | 6.180 | +0.820 | 10.65 | 1.36 |
| Li1 | 1 | 0.654 0.342 0.388 | 3 | 2.123 | +0.877 | 3.47 | 0.94 |
| Li2 | 1 | 0.120 0.980 0.181 | 3 | 2.134 | +0.866 | 4.09 | 0.99 |
| Li3 | 1 | 0.575 0.854 0.174 | 3 | 2.132 | +0.868 | 4.11 | 0.99 |
| Li4 | 1 | 0.455 0.005 0.381 | 3 | 2.124 | +0.876 | 3.50 | 0.94 |
| Li5 | 1 | 0.179 0.378 0.393 | 3 | 2.121 | +0.879 | 3.52 | 0.94 |
| Li6 | 1 | 0.287 0.698 0.396 | 3 | 2.124 | +0.876 | 3.42 | 0.93 |
| Li7 | 1 | 0.824 0.637 0.219 | 3 | 2.124 | +0.876 | 3.98 | 0.98 |
| Li8 | 1 | 0.789 0.648 0.379 | 3 | 2.121 | +0.879 | 3.47 | 0.94 |
| Li9 | 1 | 0.311 0.653 0.251 | 3 | 2.135 | +0.865 | 3.80 | 0.97 |
| In1 | 1 | 0.137 0.231 0.045 | 13 | 12.889 | +0.111 | 23.12 | 1.77 |
| In2 | 1 | 0.417 0.511 0.117 | 13 | 13.358 | -0.358 | 32.03 | 1.97 |
| In3 | 1 | 0.321 0.395 0.792 | 13 | 12.873 | +0.127 | 22.55 | 1.75 |
| In4 | 1 | 0.064 0.586 0.694 | 13 | 13.384 | -0.384 | 38.28 | 2.09 |
| In5 | 1 | 0.446 0.210 0.669 | 13 | 13.511 | -0.511 | 40.29 | 2.13 |
| In6 | 1 | 0.370 0.976 0.046 | 13 | 12.990 | +0.010 | 24.97 | 1.81 |
| In7 | 1 | 0.620 0.056 0.803 | 13 | 12.799 | +0.201 | 21.56 | 1.73 |
| In8 | 1 | 0.123 0.066 0.769 | 13 | 12.982 | +0.018 | 24.90 | 1.81 |
| In9 | 1 | 0.751 0.870 0.674 | 13 | 13.483 | -0.483 | 39.46 | 2.11 |
| Ga1 | 1 | 0.785 0.381 0.773 | 13 | 13.099 | -0.099 | 20.48 | 1.70 |
| Ga2 | 1 | 0.729 0.346 0.074 | 13 | 13.032 | -0.032 | 20.94 | 1.71 |
| Ga3 | 1 | 0.464 0.728 0.782 | 13 | 13.067 | -0.067 | 20.20 | 1.69 |
| Ga4 | 1 | 0.919 0.750 0.808 | 13 | 12.992 | +0.008 | 16.94 | 1.59 |
| Ga5 | 1 | 0.708 0.346 0.924 | 13 | 12.883 | +0.117 | 13.85 | 1.49 |
| Ga6 | 1 | 0.016 0.001 0.921 | 13 | 12.950 | +0.050 | 13.97 | 1.49 |
| Ga7 | 1 | 0.817 0.871 0.055 | 13 | 13.094 | -0.094 | 19.75 | 1.68 |
| Ga8 | 1 | 0.383 0.682 0.975 | 13 | 12.870 | +0.130 | 14.66 | 1.52 |
| Ga9 | 1 | 0.114 0.711 0.107 | 13 | 13.518 | -0.518 | 28.28 | 1.89 |
| Cu1 | 1 | 0.670 0.575 0.875 | 11 | 11.220 | -0.220 | 13.13 | 1.46 |
| Cu2 | 1 | 0.049 0.494 0.003 | 11 | 11.231 | -0.231 | 13.23 | 1.47 |
| Cu3 | 1 | 0.022 0.747 0.958 | 11 | 11.203 | -0.203 | 12.29 | 1.43 |
| Cu4 | 1 | 0.017 0.261 0.881 | 11 | 11.226 | -0.226 | 13.52 | 1.48 |
| Cu5 | 1 | 0.361 0.161 0.918 | 11 | 11.211 | -0.211 | 13.43 | 1.47 |
| Cu6 | 1 | 0.372 0.423 0.952 | 11 | 11.195 | -0.195 | 12.84 | 1.45 |
| Cu7 | 1 | 0.776 0.104 0.102 | 11 | 11.666 | -0.666 | 24.60 | 1.80 |
| Cu8 | 1 | 0.307 0.883 0.880 | 11 | 11.191 | -0.191 | 13.69 | 1.48 |
| Cu9 | 1 | 0.670 0.828 0.913 | 11 | 11.246 | -0.246 | 12.47 | 1.44 |
| Cu10 | 1 | 0.706 0.091 0.958 | 11 | 11.199 | -0.199 | 13.05 | 1.46 |
| Cu11 | 1 | 0.073 0.544 0.864 | 11 | 11.120 | -0.120 | 13.04 | 1.46 |
| Cu12 | 1 | 0.728 0.597 0.026 | 11 | 11.227 | -0.227 | 13.94 | 1.49 |
| C1 | 1 | 0.403 0.545 0.478 | 4 | 4.501 | -0.501 | 20.33 | 1.69 |
| C2 | 1 | 0.576 0.523 0.456 | 4 | 4.459 | -0.459 | 20.87 | 1.71 |
| C3 | 1 | 0.251 0.111 0.282 | 4 | 4.488 | -0.488 | 22.42 | 1.75 |
| C4 | 1 | 0.324 0.210 0.336 | 4 | 4.540 | -0.540 | 19.47 | 1.67 |
| C5 | 1 | 0.756 0.147 0.452 | 4 | 4.766 | -0.766 | 22.09 | 1.74 |
| C6 | 1 | 0.934 0.241 0.456 | 4 | 4.451 | -0.451 | 20.78 | 1.71 |
| C7 | 1 | 0.667 0.778 0.283 | 4 | 4.463 | -0.463 | 20.81 | 1.71 |
| C8 | 1 | 0.558 0.814 0.333 | 4 | 4.526 | -0.526 | 19.95 | 1.68 |
| C9 | 1 | 0.224 0.902 0.457 | 4 | 4.463 | -0.463 | 20.12 | 1.69 |
| C10 | 1 | 0.055 0.802 0.456 | 4 | 4.438 | -0.438 | 19.58 | 1.67 |
| C11 | 1 | 0.051 0.543 0.308 | 4 | 4.566 | -0.566 | 20.16 | 1.69 |
| C12 | 1 | 0.875 0.452 0.311 | 4 | 4.450 | -0.450 | 20.38 | 1.69 |

The density also has 6 maxima away from the nuclei, whose 4.48 electrons a cell belong to no atom here. The largest holds 0.84.

For an error bar the charges were found again in r²SCAN with lighter settings: 500 eV, a 4×3×2 mesh, a grid of 90×128×240 points and no rVV10.

```
* Integrated atomic properties
# Integrable properties 1 to 4
# Id   cp   ncp   Name  Z   mult     Volume            Pop             Lap          electrons
  1    1    1      Li   3   --   2.35997217E+01  2.12494068E+00 -3.29368909E-02  2.12393947E+00
  2    2    2      Li   3   --   2.77405388E+01  2.13334449E+00 -1.20907920E-01  2.13457884E+00
  3    3    3      Li   3   --   2.79391771E+01  2.13245821E+00 -1.37832987E-01  2.13326560E+00
  4    4    4      Li   3   --   2.37757089E+01  2.12358410E+00  1.43068387E-01  2.12426231E+00
  5    5    5      Li   3   --   2.39441316E+01  2.12047342E+00 -1.12115293E-02  2.12134081E+00
  6    6    6      Li   3   --   2.32263850E+01  2.12420735E+00  1.14370664E-02  2.12398219E+00
  7    7    7      Li   3   --   2.71711519E+01  2.12487454E+00  1.30462115E-02  2.12569823E+00
  8    8    8      Li   3   --   2.35536249E+01  2.12575638E+00  2.35327121E-02  2.12138214E+00
  9    9    9      Li   3   --   2.58557525E+01  2.13688041E+00 -4.22867856E-02  2.13665946E+00
  10   10   10     C    6   --   1.35593356E+02  6.42643216E+00  1.36697415E-02  4.43419816E+00
  11   11   11     C    6   --   1.39325532E+02  6.39410414E+00 -1.83386125E-02  4.39574903E+00
  12   12   12     C    6   --   1.50615451E+02  6.47673559E+00 -6.08684810E-02  4.48035245E+00
  13   13   13     C    6   --   1.28928021E+02  6.43749460E+00 -6.26708354E-03  4.43094123E+00
  14   14   14     C    6   --   1.40745568E+02  6.39030833E+00 -6.64835006E-01  4.39311024E+00
  15   15   15     C    6   --   1.39768256E+02  6.43677648E+00 -1.89922524E-01  4.43870361E+00
  16   16   16     C    6   --   1.39368398E+02  6.44488997E+00 -1.21494726E-03  4.43436316E+00
  17   17   17     C    6   --   1.34511538E+02  6.54164566E+00  2.19282953E-01  4.52196143E+00
  18   18   18     C    6   --   1.35673412E+02  6.46757528E+00 -2.29437551E-01  4.47891854E+00
  19   19   19     C    6   --   1.33020634E+02  6.48591248E+00 -4.15841943E-01  4.48984224E+00
  20   20   20     C    6   --   1.35182513E+02  6.52849817E+00 -2.92889246E-02  4.53672298E+00
  21   21   21     C    6   --   1.36248622E+02  6.39224106E+00  5.00869629E-02  4.39464684E+00
  22   22   22     Na   11  --   7.06372648E+01  1.01833749E+01  3.64583541E-01  6.17889765E+00
  23   23   23     Na   11  --   6.81323137E+01  1.01419560E+01 -3.70311768E-01  6.16001836E+00
  24   24   24     Na   11  --   6.53676092E+01  1.01481607E+01  2.81438975E-01  6.18854056E+00
  25   25   25     Na   11  --   7.02139695E+01  1.01313069E+01  1.13384995E-01  6.18661249E+00
  26   26   26     Na   11  --   6.75412054E+01  1.00010645E+01 -2.83414825E-01  6.16618187E+00
  27   27   27     Na   11  --   7.52383427E+01  1.03492807E+01  1.32018929E-02  6.17320210E+00
  28   28   28     Na   11  --   6.70459550E+01  1.01037024E+01  3.26583121E-01  6.16524063E+00
  29   29   29     Na   11  --   6.48814179E+01  9.98579948E+00  2.83707391E-02  6.15152786E+00
  30   30   30     Na   11  --   7.19790136E+01  1.03694316E+01  4.79350061E-01  6.17985596E+00
  31   31   31     Cu   29  --   8.86780167E+01  2.80926641E+01 -3.37186363E-01  1.12194873E+01
  32   32   32     Cu   29  --   8.95650582E+01  2.81958023E+01 -6.53528294E-01  1.12345074E+01
  33   33   33     Cu   29  --   8.29159402E+01  3.03744506E+01  6.35496170E-01  1.12005765E+01
  34   34   34     Cu   29  --   9.14777619E+01  2.77170901E+01 -5.58214907E-01  1.12272823E+01
  35   35   35     Cu   29  --   9.08959114E+01  2.77684434E+01  1.48891460E-01  1.12135690E+01
  36   36   36     Cu   29  --   8.68482046E+01  2.77839011E+01 -3.02381457E-01  1.11991488E+01
  37   37   37     Cu   29  --   1.65271266E+02  2.83971245E+01  1.23747913E-01  1.16541771E+01
  38   38   38     Cu   29  --   9.25863528E+01  2.94762470E+01 -9.14190800E-01  1.11894899E+01
  39   39   39     Cu   29  --   8.42472672E+01  3.05511432E+01  1.00152162E+00  1.12453394E+01
  40   40   40     Cu   29  --   8.81258850E+01  2.81616076E+01  1.64221172E-01  1.11991939E+01
  41   41   41     Cu   29  --   8.79702063E+01  2.76483600E+01  7.71158660E-02  1.11158988E+01
  42   42   42     Cu   29  --   9.43501767E+01  2.78413767E+01 -1.99955714E-01  1.12279905E+01
  43   43   43     Ga   31  --   1.38408190E+02  2.96624893E+01  2.31464183E+00  1.31026524E+01
  44   44   44     Ga   31  --   1.41325518E+02  2.97903275E+01 -2.43627513E-02  1.30362297E+01
  45   45   45     Ga   31  --   1.36511417E+02  3.06219107E+01  3.36035157E-01  1.30730044E+01
  46   46   46     Ga   31  --   1.14281921E+02  3.21456584E+01 -9.17355566E-02  1.29941504E+01
  47   47   47     Ga   31  --   9.36476550E+01  2.98434932E+01  2.03970116E-01  1.28917879E+01
  48   48   48     Ga   31  --   9.45312379E+01  3.05310861E+01 -7.56923697E-01  1.29595241E+01
  49   49   49     Ga   31  --   1.33108889E+02  2.96502450E+01  3.10215987E-01  1.30949384E+01
  50   50   50     Ga   31  --   9.92950627E+01  2.97095736E+01  3.35851165E-01  1.28824128E+01
  51   51   51     Ga   31  --   1.90674474E+02  3.03910172E+01 -6.38526915E-03  1.35181965E+01
  52   52   52     In   49  --   1.55848146E+02  4.71049219E+01  4.83165238E-01  1.28844557E+01
  53   53   53     In   49  --   2.15923031E+02  4.75491999E+01  2.48219777E-01  1.33572554E+01
  54   54   54     In   49  --   1.52046082E+02  4.79645424E+01 -2.49203552E+00  1.28728998E+01
  55   55   55     In   49  --   2.57969607E+02  4.77352315E+01 -1.29834544E-01  1.33766919E+01
  56   56   56     In   49  --   2.71728502E+02  4.80140889E+01  1.47053788E-01  1.35112841E+01
  57   57   57     In   49  --   1.68380389E+02  4.95677123E+01  1.14311623E-01  1.29807080E+01
  58   58   58     In   49  --   1.45229447E+02  4.81099462E+01  1.94842218E+00  1.27879034E+01
  59   59   59     In   49  --   1.67970282E+02  4.69317035E+01 -1.89738409E+00  1.29808049E+01
  60   60   60     In   49  --   2.66156297E+02  4.73543979E+01  4.40299774E-01  1.34840006E+01
  61    --   --    ??   --  --   1.66326140E+01  8.50785247E-01 -1.40768674E-02  8.51096262E-01
  62    --   --    ??   --  --   1.56233237E+01  7.66077447E-01 -2.01150854E-02  7.66536253E-01
  63    --   --    ??   --  --   1.93228110E+01  9.10464076E-01  8.33976386E-04  9.11080847E-01
  64    --   --    ??   --  --   1.78824311E+01  8.63777424E-01 -6.70427723E-03  8.64344966E-01
  65    --   --    ??   --  --   1.59920988E+01  8.68691781E-01 -1.01501456E-02  8.69300893E-01
  66    --   --    ??   --  --   1.92980423E+01  8.96901808E-01 -8.49690538E-02  8.97384715E-01
------------------------------------------------------------------------------------------------
  Sum                            6.68754410E+03  1.23782566E+03  3.45193318E-12  5.04000002E+02
```

critic2 took 16.2 s, reading the grids included, with 16 threads (AMD EPYC).

The error bar is the size of the change in each element's mean. It covers the settings, but neither the functional nor the choice of how to divide space.

| Element | First run (e) | Lighter settings (e) | ± |
| --- | --- | --- | --- |
| Na | +0.827 | +0.828 | 0.001 |
| Li | +0.874 | +0.873 | 0.001 |
| In | -0.141 | -0.137 | 0.004 |
| Ga | -0.056 | -0.061 | 0.005 |
| Cu | -0.245 | -0.244 | 0.001 |
| C | -0.509 | -0.452 | 0.057 |

Hirshfeld's rule divides space otherwise. It shares the density at each point among the atoms in proportion to their free, neutral densities, and usually gives smaller charges. Here it was applied to the smooth valence density of the first run.

```
* Integrated atomic properties
# Integrable properties 1 to 4
# Id   cp   ncp   Name  Z   mult     Volume            Pop             Lap          electrons
  1    1    1      Li   3   --   8.61826100E+01  2.86281443E+00  1.11547993E+00  2.84531730E+00
  2    2    2      Li   3   --   1.00046199E+02  2.92395795E+00  1.02226450E+00  2.90969049E+00
  3    3    3      Li   3   --   9.45473643E+01  2.92016517E+00  9.95569647E-01  2.90521390E+00
  4    4    4      Li   3   --   8.72979355E+01  2.86434116E+00  1.16984418E+00  2.84511909E+00
  5    5    5      Li   3   --   8.33439051E+01  2.86011557E+00  1.16813506E+00  2.84159988E+00
  6    6    6      Li   3   --   8.09951173E+01  2.85929236E+00  1.06387025E+00  2.84208287E+00
  7    7    7      Li   3   --   9.22589987E+01  2.88979279E+00  9.78640165E-01  2.87536211E+00
  8    8    8      Li   3   --   8.06820838E+01  2.85754411E+00  1.10594805E+00  2.84041795E+00
  9    9    9      Li   3   --   9.13056599E+01  2.88265212E+00  9.07959648E-01  2.86879055E+00
  10   10   10     C    6   --   8.94842925E+01  6.24355896E+00 -7.94392478E-01  4.25219438E+00
  11   11   11     C    6   --   8.92296408E+01  6.21099201E+00 -8.66560875E-01  4.21487158E+00
  12   12   12     C    6   --   9.05046369E+01  6.24397184E+00 -7.23495952E-01  4.24653617E+00
  13   13   13     C    6   --   8.49223171E+01  6.23180948E+00 -8.14370501E-01  4.23482606E+00
  14   14   14     C    6   --   9.07380625E+01  6.23196462E+00 -8.09507496E-01  4.24133245E+00
  15   15   15     C    6   --   9.05574363E+01  6.23566233E+00 -8.07557003E-01  4.23887476E+00
  16   16   16     C    6   --   8.66363263E+01  6.23837815E+00 -8.32049344E-01  4.24638250E+00
  17   17   17     C    6   --   8.51188329E+01  6.20333630E+00 -8.62124726E-01  4.20919428E+00
  18   18   18     C    6   --   8.86500444E+01  6.24657919E+00 -7.72108731E-01  4.24681317E+00
  19   19   19     C    6   --   8.77948614E+01  6.23906462E+00 -7.79483616E-01  4.24469800E+00
  20   20   20     C    6   --   8.39293966E+01  6.21440841E+00 -8.90211995E-01  4.23134285E+00
  21   21   21     C    6   --   8.65101985E+01  6.19369391E+00 -8.53181757E-01  4.20551286E+00
  22   22   22     Na   11  --   1.39548594E+02  1.07985280E+01  5.64976954E-01  6.82304269E+00
  23   23   23     Na   11  --   1.30546835E+02  1.06681607E+01  5.12430383E-01  6.75654644E+00
  24   24   24     Na   11  --   1.20721112E+02  1.11866343E+01  4.54342738E-01  6.79382346E+00
  25   25   25     Na   11  --   1.29787178E+02  1.07503752E+01  4.59166283E-01  6.78542566E+00
  26   26   26     Na   11  --   1.31534795E+02  1.07145545E+01  4.67601537E-01  6.76783267E+00
  27   27   27     Na   11  --   1.48441521E+02  1.07410879E+01  5.76396948E-01  6.79964670E+00
  28   28   28     Na   11  --   1.30266117E+02  1.08865691E+01  4.94461138E-01  6.76529814E+00
  29   29   29     Na   11  --   1.21938997E+02  1.06638780E+01  4.18692544E-01  6.71287323E+00
  30   30   30     Na   11  --   1.40887720E+02  1.07602471E+01  5.66852997E-01  6.81284473E+00
  31   31   31     Cu   29  --   8.24160888E+01  2.83053918E+01 -8.46794523E-01  1.09947155E+01
  32   32   32     Cu   29  --   8.28310721E+01  3.03477468E+01 -8.75291367E-01  1.09931650E+01
  33   33   33     Cu   29  --   7.80851242E+01  2.77035298E+01 -8.03510950E-01  1.09909666E+01
  34   34   34     Cu   29  --   8.45355762E+01  2.86833731E+01 -8.51484726E-01  1.09873875E+01
  35   35   35     Cu   29  --   8.43992817E+01  2.86963782E+01 -8.34430703E-01  1.09993471E+01
  36   36   36     Cu   29  --   8.17600766E+01  2.80446250E+01 -7.33270739E-01  1.09965271E+01
  37   37   37     Cu   29  --   1.10074881E+02  2.84457769E+01 -1.28142451E+00  1.10332885E+01
  38   38   38     Cu   29  --   8.60770876E+01  2.87434667E+01 -8.58887737E-01  1.09814411E+01
  39   39   39     Cu   29  --   7.87038936E+01  2.80299679E+01 -8.99303289E-01  1.10080671E+01
  40   40   40     Cu   29  --   8.24949595E+01  2.80105572E+01 -8.26688964E-01  1.09863765E+01
  41   41   41     Cu   29  --   8.41627755E+01  3.23856801E+01 -8.24681942E-01  1.09739818E+01
  42   42   42     Cu   29  --   8.57328521E+01  2.80104359E+01 -9.12401525E-01  1.09824700E+01
  43   43   43     Ga   31  --   1.30837862E+02  3.32052545E+01  3.20451107E-01  1.30225751E+01
  44   44   44     Ga   31  --   1.31952478E+02  2.99107225E+01  4.84343943E-01  1.29928676E+01
  45   45   45     Ga   31  --   1.30116653E+02  2.98903743E+01  4.12837940E-01  1.30278558E+01
  46   46   46     Ga   31  --   1.14492422E+02  3.03298077E+01  6.57228357E-01  1.30289209E+01
  47   47   47     Ga   31  --   9.89636492E+01  3.01781937E+01  1.14462827E+00  1.30534236E+01
  48   48   48     Ga   31  --   9.80435000E+01  2.99212976E+01  1.00699327E+00  1.30372373E+01
  49   49   49     Ga   31  --   1.21353630E+02  2.99991935E+01  4.66420046E-01  1.30189082E+01
  50   50   50     Ga   31  --   1.03266045E+02  3.01192536E+01  1.07712592E+00  1.30235601E+01
  51   51   51     Ga   31  --   1.39246866E+02  3.05572838E+01 -1.00145559E-01  1.30442877E+01
  52   52   52     In   49  --   1.51166227E+02  4.77623072E+01  4.94572090E-01  1.29966866E+01
  53   53   53     In   49  --   1.71831089E+02  5.85612013E+01 -1.66408309E-01  1.30303133E+01
  54   54   54     In   49  --   1.51517257E+02  4.73347899E+01  5.01677455E-01  1.30092159E+01
  55   55   55     In   49  --   2.00305379E+02  5.39349238E+01 -2.38178168E-01  1.30505333E+01
  56   56   56     In   49  --   2.06777013E+02  4.75137695E+01 -3.19959577E-01  1.30760742E+01
  57   57   57     In   49  --   1.54488548E+02  4.82150193E+01  2.65871084E-01  1.29987095E+01
  58   58   58     In   49  --   1.49424376E+02  7.23025342E+01  4.21189717E-01  1.29840216E+01
  59   59   59     In   49  --   1.62567475E+02  4.73300701E+01  2.09628850E-01  1.30028632E+01
  60   60   60     In   49  --   2.05511172E+02  5.14675053E+01 -3.27693943E-01  1.30707066E+01
------------------------------------------------------------------------------------------------
  Sum                            6.68754410E+03  1.29176456E+03  4.62143712E-10  5.04000001E+02
```

critic2 took 64.5 s, reading the grids included, with 16 threads (AMD EPYC).

| Element | Valence | Mean N | Hirshfeld charge (e) | Bader charge (e) |
| --- | --- | --- | --- | --- |
| Na | 7 | 6.780 | +0.220 | +0.827 |
| Li | 3 | 2.864 | +0.136 | +0.874 |
| In | 13 | 13.024 | -0.024 | -0.141 |
| Ga | 13 | 13.028 | -0.028 | -0.056 |
| Cu | 11 | 10.994 | +0.006 | -0.245 |
| C | 4 | 4.234 | -0.234 | -0.509 |

The nominal charges are oxidation states that were assumed with the composition, and not calculated, so they need not be this structure's. Against them the mean Bader charges are Na +0.83 for +1 (83%), Li +0.87 for +1 (87%), In -0.14 for +1 (the opposite sign), Ga -0.06 for +1 (the opposite sign), Cu -0.24 for +1 (the opposite sign) and C -0.51 for -4 (13%).

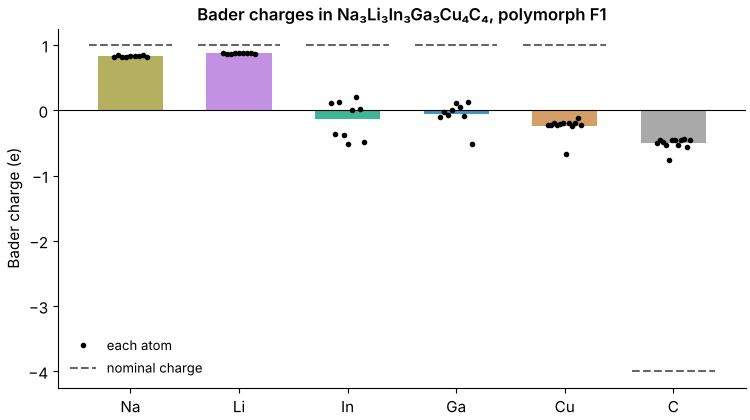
The Bader charge of each atom (dots) and each element's mean (bars), with the assumed nominal charges (dashed).

Neighbours are pairs with no third atom in the sphere that they span, and within 1.2 times either atom's nearest distance, with each distance scaled by the two covalent radii. A contact with under a fifth of the density of the densest one between the same elements is left out, as is one whose line dips twice. Along each pair's straight line the density of all electrons was interpolated, and its least value found. That lies close to the bond critical point of an unbent bond. It is low where closed shells touch, and higher where electrons are shared. Its place divides the distance into two radii.

| Pair | Distance (Å) | In the cell | Least density (e/Å³) | First radius (Å) | Second radius (Å) |
| --- | --- | --- | --- | --- | --- |
| C3–C4 | 1.254 | 1 | 2.851 | 0.75 | 0.50 |
| C10–C9 | 1.254 | 1 | 2.854 | 0.63 | 0.63 |
| C7–C8 | 1.255 | 1 | 2.843 | 0.50 | 0.75 |
| C1–C2 | 1.256 | 1 | 2.845 | 0.50 | 0.75 |
| C11–C12 | 1.257 | 1 | 2.832 | 0.63 | 0.63 |
| C5–C6 | 1.258 | 1 | 2.837 | 0.52 | 0.74 |
| Ga7–Cu7 | 2.373 | 1 | 0.406 | 1.19 | 1.19 |
| Ga5–Cu1 | 2.376 | 1 | 0.387 | 1.19 | 1.19 |
| Ga6–Cu5 | 2.376 | 1 | 0.388 | 1.19 | 1.19 |
| Ga2–Cu7 | 2.397 | 1 | 0.395 | 1.22 | 1.17 |
| Ga6–Cu9 | 2.406 | 1 | 0.378 | 1.20 | 1.20 |
| Ga8–Cu6 | 2.410 | 1 | 0.365 | 1.21 | 1.21 |
| Ga6–Cu10 | 2.427 | 1 | 0.362 | 1.21 | 1.21 |
| Ga8–Cu9 | 2.432 | 1 | 0.352 | 1.22 | 1.22 |
| Ga5–Cu4 | 2.445 | 1 | 0.346 | 1.22 | 1.22 |
| Ga1–Cu11 | 2.449 | 1 | 0.337 | 1.22 | 1.22 |
| Ga4–Cu1 | 2.462 | 1 | 0.337 | 1.23 | 1.23 |
| Ga5–Cu10 | 2.464 | 1 | 0.341 | 1.23 | 1.23 |
| Ga8–Cu3 | 2.464 | 1 | 0.338 | 1.23 | 1.23 |
| Ga5–Cu5 | 2.471 | 1 | 0.347 | 1.24 | 1.24 |
| Ga6–Cu3 | 2.481 | 1 | 0.329 | 1.24 | 1.24 |
| Ga5–Cu6 | 2.483 | 1 | 0.329 | 1.24 | 1.24 |
| Ga5–Cu2 | 2.494 | 1 | 0.315 | 1.25 | 1.25 |
| Ga7–Cu12 | 2.503 | 1 | 0.314 | 1.25 | 1.25 |
| Ga4–Cu11 | 2.504 | 1 | 0.316 | 1.25 | 1.25 |
| Ga3–Cu9 | 2.506 | 1 | 0.321 | 1.25 | 1.25 |
| Ga7–Cu9 | 2.508 | 1 | 0.306 | 1.25 | 1.25 |
| Ga6–Cu8 | 2.509 | 1 | 0.321 | 1.25 | 1.25 |
| Ga2–Cu12 | 2.518 | 1 | 0.313 | 1.26 | 1.26 |
| Ga8–Cu12 | 2.526 | 1 | 0.311 | 1.26 | 1.26 |
| Ga6–Cu4 | 2.544 | 1 | 0.305 | 1.27 | 1.27 |
| Ga8–Cu2 | 2.563 | 1 | 0.293 | 1.28 | 1.28 |
| Ga9–Cu2 | 2.582 | 1 | 0.285 | 1.29 | 1.29 |
| Ga3–Cu1 | 2.589 | 1 | 0.290 | 1.29 | 1.29 |
| Ga4–Cu3 | 2.610 | 1 | 0.270 | 1.30 | 1.30 |
| Ga4–Cu8 | 2.616 | 1 | 0.263 | 1.31 | 1.31 |
| Ga3–Cu8 | 2.618 | 1 | 0.273 | 1.31 | 1.31 |
| Ga9–Cu12 | 2.623 | 1 | 0.271 | 1.31 | 1.31 |
| Ga9–Cu3 | 2.626 | 1 | 0.264 | 1.29 | 1.34 |
| Ga7–Cu3 | 2.627 | 1 | 0.272 | 1.31 | 1.31 |
| Ga8–Cu11 | 2.629 | 1 | 0.266 | 1.31 | 1.31 |
| Ga8–Cu8 | 2.629 | 1 | 0.271 | 1.31 | 1.31 |
| Ga1–Cu4 | 2.654 | 1 | 0.260 | 1.33 | 1.33 |
| Ga2–Cu2 | 2.677 | 1 | 0.259 | 1.34 | 1.34 |
| Ga4–Cu9 | 2.737 | 1 | 0.235 | 1.37 | 1.37 |
| Ga1–Cu1 | 2.760 | 1 | 0.226 | 1.38 | 1.38 |
| Ga5–Cu12 | 2.861 | 1 | 0.210 | 1.46 | 1.40 |
| Cu10–Cu5 | 2.424 | 1 | 0.339 | 1.21 | 1.21 |
| Cu1–Cu9 | 2.428 | 1 | 0.333 | 1.21 | 1.21 |
| Cu8–Cu9 | 2.448 | 1 | 0.327 | 1.22 | 1.22 |
| Cu5–Cu6 | 2.472 | 1 | 0.316 | 1.24 | 1.24 |
| Cu12–Cu2 | 2.494 | 1 | 0.302 | 1.25 | 1.25 |
| Cu10–Cu9 | 2.495 | 1 | 0.303 | 1.25 | 1.25 |
| Cu10–Cu7 | 2.499 | 1 | 0.293 | 1.25 | 1.25 |
| Cu11–Cu2 | 2.512 | 1 | 0.282 | 1.26 | 1.26 |
| Cu3–Cu9 | 2.525 | 1 | 0.291 | 1.26 | 1.26 |
| Cu2–Cu6 | 2.534 | 1 | 0.286 | 1.27 | 1.27 |
| Cu12–Cu3 | 2.540 | 1 | 0.280 | 1.27 | 1.27 |
| Cu4–Cu5 | 2.548 | 1 | 0.284 | 1.27 | 1.27 |
| Cu2–Cu3 | 2.550 | 1 | 0.279 | 1.27 | 1.27 |
| Cu4–Cu6 | 2.552 | 1 | 0.274 | 1.28 | 1.28 |
| Cu11–Cu3 | 2.565 | 1 | 0.272 | 1.28 | 1.28 |
| Cu3–Cu8 | 2.571 | 1 | 0.270 | 1.29 | 1.29 |
| Cu5–Cu8 | 2.589 | 1 | 0.263 | 1.29 | 1.29 |
| Cu12–Cu6 | 2.611 | 1 | 0.256 | 1.31 | 1.31 |
| Cu1–Cu12 | 2.612 | 1 | 0.241 | 1.31 | 1.31 |
| Cu11–Cu4 | 2.617 | 1 | 0.251 | 1.31 | 1.31 |
| Cu1–Cu11 | 2.654 | 1 | 0.238 | 1.33 | 1.33 |
| Cu1–Cu6 | 2.657 | 1 | 0.245 | 1.33 | 1.33 |
| Cu1–Cu3 | 2.659 | 1 | 0.237 | 1.33 | 1.33 |
| Cu11–Cu6 | 2.719 | 1 | 0.229 | 1.36 | 1.36 |
| Cu10–Cu4 | 2.777 | 1 | 0.214 | 1.39 | 1.39 |
| Cu2–Cu4 | 2.939 | 1 | 0.181 | 1.47 | 1.47 |
| Ga2–Ga5 | 2.613 | 1 | 0.273 | 1.31 | 1.31 |
| Ga7–Ga9 | 2.708 | 1 | 0.252 | 1.38 | 1.33 |
| Ga1–Ga5 | 2.767 | 1 | 0.235 | 1.38 | 1.38 |
| Ga3–Ga4 | 2.801 | 1 | 0.234 | 1.40 | 1.40 |
| In6–Cu7 | 2.624 | 1 | 0.302 | 1.36 | 1.26 |
| In3–Cu1 | 2.664 | 1 | 0.278 | 1.39 | 1.28 |
| In7–Cu10 | 2.668 | 1 | 0.269 | 1.39 | 1.28 |
| In1–Cu7 | 2.674 | 1 | 0.282 | 1.39 | 1.28 |
| In3–Cu11 | 2.695 | 1 | 0.263 | 1.40 | 1.29 |
| In2–Cu12 | 2.705 | 1 | 0.263 | 1.41 | 1.30 |
| In1–Cu2 | 2.730 | 1 | 0.252 | 1.42 | 1.31 |
| In3–Cu4 | 2.766 | 1 | 0.241 | 1.44 | 1.33 |
| In3–Cu6 | 2.766 | 1 | 0.237 | 1.44 | 1.33 |
| In7–Cu8 | 2.791 | 1 | 0.231 | 1.45 | 1.34 |
| In1–Cu6 | 2.805 | 1 | 0.232 | 1.46 | 1.35 |
| In2–Cu2 | 2.808 | 1 | 0.224 | 1.43 | 1.38 |
| In8–Cu5 | 2.828 | 1 | 0.219 | 1.47 | 1.36 |
| In6–Cu10 | 2.845 | 1 | 0.216 | 1.45 | 1.39 |
| In8–Cu4 | 2.859 | 1 | 0.214 | 1.46 | 1.40 |
| In6–Cu5 | 2.872 | 1 | 0.209 | 1.49 | 1.38 |
| In1–Cu4 | 2.904 | 1 | 0.192 | 1.48 | 1.42 |
| In8–Cu8 | 2.906 | 1 | 0.200 | 1.48 | 1.42 |
| In1–Cu5 | 2.915 | 1 | 0.199 | 1.52 | 1.40 |
| In6–Cu3 | 2.923 | 1 | 0.196 | 1.49 | 1.43 |
| In2–Cu6 | 2.924 | 1 | 0.192 | 1.49 | 1.43 |
| In1–Cu10 | 2.936 | 1 | 0.189 | 1.50 | 1.44 |
| In7–Cu4 | 2.936 | 1 | 0.188 | 1.50 | 1.44 |
| In6–Cu8 | 2.943 | 1 | 0.180 | 1.50 | 1.44 |
| In7–Cu9 | 2.949 | 1 | 0.194 | 1.50 | 1.45 |
| In4–Cu11 | 3.011 | 1 | 0.180 | 1.54 | 1.48 |
| In7–Cu5 | 3.017 | 1 | 0.177 | 1.54 | 1.48 |
| In3–Cu5 | 3.181 | 1 | 0.146 | 1.62 | 1.56 |
| In5–Ga1 | 2.766 | 1 | 0.278 | 1.41 | 1.36 |
| In4–Ga3 | 2.805 | 1 | 0.258 | 1.43 | 1.37 |
| In9–Ga4 | 2.812 | 1 | 0.255 | 1.41 | 1.41 |
| In4–Ga4 | 2.840 | 1 | 0.232 | 1.45 | 1.39 |
| In4–Ga1 | 2.851 | 1 | 0.236 | 1.45 | 1.40 |
| In1–Ga6 | 2.883 | 1 | 0.222 | 1.47 | 1.41 |
| In8–Ga6 | 2.896 | 1 | 0.216 | 1.48 | 1.42 |
| In2–Ga2 | 2.901 | 1 | 0.223 | 1.48 | 1.42 |
| In2–Ga9 | 2.924 | 1 | 0.217 | 1.49 | 1.43 |
| In6–Ga6 | 2.943 | 1 | 0.209 | 1.50 | 1.44 |
| In9–Ga3 | 2.959 | 1 | 0.209 | 1.51 | 1.45 |
| In6–Ga9 | 2.978 | 1 | 0.201 | 1.55 | 1.43 |
| In6–Ga8 | 2.987 | 1 | 0.189 | 1.52 | 1.46 |
| In7–Ga3 | 2.993 | 1 | 0.190 | 1.53 | 1.47 |
| In2–Ga8 | 3.007 | 1 | 0.193 | 1.53 | 1.47 |
| In3–Ga1 | 3.022 | 1 | 0.191 | 1.54 | 1.48 |
| In3–Ga3 | 3.056 | 1 | 0.183 | 1.56 | 1.50 |
| In7–Ga1 | 3.082 | 1 | 0.173 | 1.57 | 1.51 |
| In1–Ga2 | 3.084 | 1 | 0.170 | 1.57 | 1.51 |
| In8–Ga4 | 3.097 | 1 | 0.174 | 1.58 | 1.52 |
| In8–In9 | 2.910 | 1 | 0.249 | 1.48 | 1.43 |
| In1–In2 | 2.951 | 1 | 0.232 | 1.51 | 1.45 |
| In3–In5 | 2.992 | 1 | 0.222 | 1.53 | 1.47 |
| In5–In7 | 2.992 | 1 | 0.219 | 1.47 | 1.53 |
| In5–In8 | 2.998 | 1 | 0.216 | 1.47 | 1.53 |
| In1–In6 | 3.040 | 1 | 0.205 | 1.52 | 1.52 |
| In3–In8 | 3.046 | 1 | 0.200 | 1.52 | 1.52 |
| In3–In4 | 3.066 | 1 | 0.186 | 1.53 | 1.53 |
| In7–In9 | 3.098 | 1 | 0.185 | 1.58 | 1.52 |
| In7–In8 | 3.130 | 1 | 0.177 | 1.56 | 1.56 |
| In7–In8 | 3.296 | 1 | 0.144 | 1.65 | 1.65 |
| Li2–C3 | 2.073 | 1 | 0.204 | 0.75 | 1.33 |
| Li3–C7 | 2.114 | 1 | 0.162 | 0.78 | 1.33 |
| Li9–C11 | 2.145 | 1 | 0.171 | 0.77 | 1.37 |
| Li7–C7 | 2.164 | 1 | 0.162 | 0.78 | 1.38 |
| Li1–C12 | 2.199 | 1 | 0.145 | 0.79 | 1.41 |
| Li4–C8 | 2.199 | 1 | 0.142 | 0.79 | 1.41 |
| Li4–C9 | 2.202 | 1 | 0.147 | 0.79 | 1.41 |
| Li1–C2 | 2.206 | 1 | 0.140 | 0.79 | 1.41 |
| Li5–C1 | 2.212 | 1 | 0.130 | 0.80 | 1.42 |
| Li8–C10 | 2.212 | 1 | 0.146 | 0.80 | 1.42 |
| Li6–C1 | 2.216 | 1 | 0.128 | 0.80 | 1.42 |
| Li8–C2 | 2.220 | 1 | 0.136 | 0.80 | 1.42 |
| Li6–C11 | 2.224 | 1 | 0.133 | 0.80 | 1.42 |
| Li9–C8 | 2.230 | 1 | 0.141 | 0.80 | 1.43 |
| Li1–C4 | 2.236 | 1 | 0.130 | 0.80 | 1.43 |
| Li5–C6 | 2.237 | 1 | 0.139 | 0.78 | 1.45 |
| Li5–C4 | 2.240 | 1 | 0.130 | 0.81 | 1.43 |
| Li4–C5 | 2.247 | 1 | 0.137 | 0.79 | 1.46 |
| Li8–C7 | 2.252 | 1 | 0.123 | 0.81 | 1.44 |
| Li6–C10 | 2.261 | 1 | 0.133 | 0.81 | 1.45 |
| Li6–C8 | 2.266 | 1 | 0.125 | 0.82 | 1.45 |
| Li6–C9 | 2.280 | 1 | 0.132 | 0.80 | 1.48 |
| Li9–C7 | 2.283 | 1 | 0.134 | 0.80 | 1.48 |
| Li7–C11 | 2.297 | 1 | 0.114 | 0.83 | 1.47 |
| Li1–C5 | 2.328 | 1 | 0.114 | 0.81 | 1.51 |
| Li8–C12 | 2.337 | 1 | 0.102 | 0.84 | 1.50 |
| Li1–C6 | 2.367 | 1 | 0.110 | 0.83 | 1.54 |
| Li7–C12 | 2.437 | 1 | 0.102 | 0.83 | 1.61 |
| Na1–C1 | 2.502 | 1 | 0.118 | 1.10 | 1.40 |
| Na4–C3 | 2.529 | 1 | 0.118 | 1.09 | 1.44 |
| Na8–C3 | 2.542 | 1 | 0.108 | 1.12 | 1.42 |
| Na9–C9 | 2.591 | 1 | 0.106 | 1.11 | 1.48 |
| Na3–C3 | 2.595 | 1 | 0.104 | 1.12 | 1.48 |
| Na3–C11 | 2.604 | 1 | 0.107 | 1.12 | 1.48 |
| Na8–C9 | 2.609 | 1 | 0.102 | 1.12 | 1.49 |
| Na5–C1 | 2.611 | 1 | 0.111 | 1.10 | 1.51 |
| Na3–C12 | 2.628 | 1 | 0.105 | 1.13 | 1.50 |
| Na8–C7 | 2.630 | 1 | 0.095 | 1.13 | 1.50 |
| Na8–C5 | 2.631 | 1 | 0.096 | 1.13 | 1.50 |
| Na7–C9 | 2.632 | 1 | 0.100 | 1.13 | 1.50 |
| Na6–C6 | 2.643 | 1 | 0.098 | 1.14 | 1.51 |
| Na4–C12 | 2.657 | 1 | 0.095 | 1.12 | 1.54 |
| Na2–C10 | 2.658 | 1 | 0.089 | 1.14 | 1.52 |
| Na5–C10 | 2.661 | 1 | 0.092 | 1.14 | 1.52 |
| Na4–C4 | 2.668 | 1 | 0.107 | 1.12 | 1.55 |
| Na7–C4 | 2.681 | 1 | 0.089 | 1.13 | 1.55 |
| Na8–C8 | 2.685 | 1 | 0.094 | 1.13 | 1.56 |
| Na9–C10 | 2.690 | 1 | 0.099 | 1.13 | 1.56 |
| Na8–C10 | 2.698 | 1 | 0.095 | 1.13 | 1.56 |
| Na5–C2 | 2.708 | 1 | 0.087 | 1.14 | 1.57 |
| Na3–C4 | 2.711 | 1 | 0.096 | 1.14 | 1.57 |
| Na6–C5 | 2.711 | 1 | 0.093 | 1.14 | 1.57 |
| Na8–C6 | 2.748 | 1 | 0.088 | 1.15 | 1.59 |
| Na5–C6 | 2.756 | 1 | 0.076 | 1.16 | 1.60 |
| Na2–C8 | 2.762 | 1 | 0.075 | 1.16 | 1.60 |
| Na2–C5 | 2.795 | 1 | 0.070 | 1.17 | 1.62 |
| Na8–C4 | 2.802 | 1 | 0.090 | 1.15 | 1.65 |
| Li2–Ga7 | 2.717 | 1 | 0.090 | 0.90 | 1.82 |
| Li3–Ga7 | 2.736 | 1 | 0.081 | 0.90 | 1.83 |
| Li9–Ga9 | 2.770 | 1 | 0.085 | 0.89 | 1.88 |
| Li2–Ga9 | 2.771 | 1 | 0.084 | 0.89 | 1.88 |
| Li7–Ga9 | 2.880 | 1 | 0.063 | 0.92 | 1.96 |
| Li3–Ga9 | 2.986 | 1 | 0.063 | 0.93 | 2.06 |
| Li3–Cu7 | 2.829 | 1 | 0.082 | 0.91 | 1.92 |
| Li2–Cu7 | 2.877 | 1 | 0.072 | 0.92 | 1.96 |
| Na3–Cu7 | 2.989 | 1 | 0.075 | 1.20 | 1.79 |
| Na4–Cu7 | 3.074 | 1 | 0.070 | 1.23 | 1.84 |
| Li3–In6 | 2.825 | 1 | 0.086 | 0.90 | 1.92 |
| Li9–In2 | 2.862 | 1 | 0.084 | 0.89 | 1.97 |
| Li7–In2 | 2.908 | 1 | 0.066 | 0.93 | 1.98 |
| Li2–In6 | 3.028 | 1 | 0.062 | 0.94 | 2.09 |
| Li3–In2 | 3.211 | 1 | 0.047 | 1.00 | 2.22 |
| Li6–Li9 | 2.587 | 1 | 0.064 | 1.03 | 1.55 |
| Li3–Li9 | 2.752 | 1 | 0.057 | 1.68 | 1.07 |
| Li7–Li8 | 2.827 | 1 | 0.057 | 1.81 | 1.02 |
| Li7–Li9 | 3.021 | 1 | 0.055 | 1.00 | 2.02 |
| Na7–In5 | 3.098 | 1 | 0.082 | 1.18 | 1.92 |
| Na2–In9 | 3.138 | 1 | 0.077 | 1.19 | 1.95 |
| Na1–In9 | 3.147 | 1 | 0.064 | 1.23 | 1.92 |
| Na1–In5 | 3.183 | 1 | 0.060 | 1.24 | 1.94 |
| Na3–In1 | 3.213 | 1 | 0.067 | 1.22 | 1.99 |
| Na9–In5 | 3.215 | 1 | 0.059 | 1.22 | 1.99 |
| Na9–In4 | 3.223 | 1 | 0.059 | 1.22 | 2.00 |
| Na5–In4 | 3.239 | 1 | 0.065 | 1.23 | 2.01 |
| Na3–In2 | 3.257 | 1 | 0.063 | 1.24 | 2.02 |
| Na4–In2 | 3.273 | 1 | 0.061 | 1.24 | 2.03 |
| Na6–In5 | 3.295 | 1 | 0.051 | 1.25 | 2.04 |
| Na9–In9 | 3.312 | 1 | 0.051 | 1.26 | 2.05 |
| Na1–In4 | 3.365 | 1 | 0.047 | 1.28 | 2.09 |
| Na6–In5 | 3.392 | 1 | 0.046 | 1.29 | 2.10 |
| Na6–In8 | 3.425 | 1 | 0.045 | 1.30 | 2.12 |
| Na6–In9 | 3.436 | 1 | 0.045 | 1.31 | 2.13 |
| Na9–In9 | 3.439 | 1 | 0.044 | 1.31 | 2.13 |
| Na1–In4 | 3.473 | 1 | 0.042 | 1.32 | 2.15 |
| Na9–In8 | 3.555 | 1 | 0.041 | 1.32 | 2.24 |
| Na6–In4 | 3.642 | 1 | 0.035 | 1.35 | 2.29 |
| Na1–In3 | 3.643 | 1 | 0.039 | 1.35 | 2.30 |
| Na4–Ga2 | 2.994 | 1 | 0.082 | 1.20 | 1.80 |
| Na3–Ga2 | 3.204 | 1 | 0.060 | 1.25 | 1.95 |
| Na1–Ga3 | 3.397 | 1 | 0.043 | 1.32 | 2.07 |
| Na1–Ga1 | 3.470 | 1 | 0.042 | 1.32 | 2.15 |
| Na6–Ga1 | 3.543 | 1 | 0.037 | 1.35 | 2.20 |
| Na7–Li4 | 2.728 | 1 | 0.041 | 1.45 | 1.28 |
| Na7–Li5 | 2.776 | 1 | 0.035 | 1.44 | 1.33 |
| Na5–Li8 | 2.808 | 1 | 0.040 | 1.43 | 1.38 |
| Na2–Li4 | 2.835 | 1 | 0.037 | 1.42 | 1.42 |
| Na2–Li6 | 2.869 | 1 | 0.031 | 1.46 | 1.41 |
| Na5–Li5 | 2.877 | 1 | 0.039 | 1.44 | 1.44 |
| Na4–Li1 | 2.936 | 1 | 0.040 | 1.44 | 1.50 |
| Na2–Li8 | 2.943 | 1 | 0.036 | 1.44 | 1.50 |
| Na7–Li1 | 2.961 | 1 | 0.034 | 1.45 | 1.51 |
| Na3–Li5 | 3.004 | 1 | 0.038 | 1.44 | 1.56 |
| Na5–Li1 | 3.021 | 1 | 0.037 | 1.42 | 1.60 |
| Na5–Li6 | 3.053 | 1 | 0.043 | 1.40 | 1.65 |
| Na3–Li9 | 3.137 | 1 | 0.040 | 1.38 | 1.76 |
| Na8–Li4 | 3.163 | 1 | 0.045 | 1.36 | 1.80 |
| Na8–Li4 | 3.192 | 1 | 0.041 | 1.37 | 1.82 |
| Na3–Li2 | 3.262 | 1 | 0.047 | 1.34 | 1.92 |
| Na8–Li8 | 3.311 | 1 | 0.044 | 1.36 | 1.95 |
| Na4–Li7 | 3.598 | 1 | 0.036 | 1.48 | 2.12 |
| Na3–Na4 | 3.206 | 1 | 0.031 | 1.60 | 1.60 |
| Na3–Na4 | 3.211 | 1 | 0.031 | 1.57 | 1.64 |
| Na2–Na8 | 3.237 | 1 | 0.025 | 1.62 | 1.62 |
| Na7–Na8 | 3.296 | 1 | 0.027 | 1.68 | 1.62 |
| Na5–Na9 | 3.476 | 1 | 0.025 | 1.74 | 1.74 |
| Na5–Na6 | 3.502 | 1 | 0.022 | 1.72 | 1.79 |
| Na1–Na5 | 3.603 | 1 | 0.035 | 1.51 | 2.09 |
| Na7–Na9 | 3.616 | 1 | 0.032 | 2.06 | 1.55 |
| Na2–Na9 | 3.679 | 1 | 0.023 | 1.66 | 2.02 |
| Na6–Na7 | 3.689 | 1 | 0.026 | 1.62 | 2.07 |
| Na2–Na6 | 3.707 | 1 | 0.024 | 2.04 | 1.67 |
| Na2–Na9 | 3.735 | 1 | 0.028 | 2.17 | 1.57 |
| Na6–Na7 | 3.776 | 1 | 0.026 | 1.62 | 2.15 |
| Na1–Na7 | 3.781 | 1 | 0.024 | 2.16 | 1.63 |
| Na1–Na2 | 3.792 | 1 | 0.028 | 2.24 | 1.55 |
| Na1–Na5 | 3.815 | 1 | 0.022 | 1.64 | 2.17 |
| Na1–Na9 | 3.947 | 1 | 0.024 | 2.33 | 1.62 |
| Na6–Na9 | 4.082 | 1 | 0.023 | 1.59 | 2.49 |

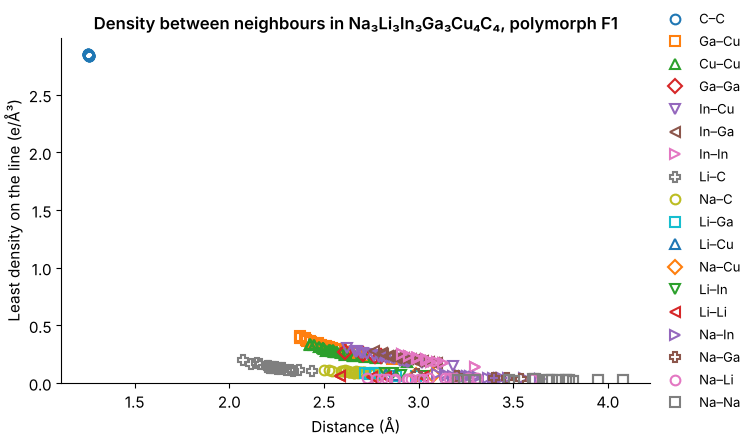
The least electron density on the straight line between each pair of neighbours, against their distance.

This is the density in e/Å³ along the densest contact of each pair of elements, against the share of the way from the first atom to the second.

| Share | C–C, 1.25 Å | Ga–Cu, 2.37 Å | Cu–Cu, 2.42 Å | Ga–Ga, 2.61 Å | In–Cu, 2.62 Å | In–Ga, 2.77 Å | In–In, 2.91 Å | Li–C, 2.07 Å | Na–C, 2.53 Å | Li–Ga, 2.72 Å | Li–Cu, 2.83 Å | Na–Cu, 2.99 Å | Li–In, 2.82 Å | Li–Li, 2.59 Å | Na–In, 3.10 Å | Na–Ga, 2.99 Å | Na–Li, 3.26 Å | Na–Na, 3.60 Å |
| --- | --- | --- | --- | --- | --- | --- | --- | --- | --- | --- | --- | --- | --- | --- | --- | --- | --- | --- |
| 0.15 | 15.6 | 28.2 | 24.3 | 20.3 | 21 | 19.2 | 17.4 | 3.38 | 8.99 | 1.34 | 1.13 | 5.28 | 1.14 | 1.6 | 4.64 | 5.25 | 3.82 | 2.55 |
| 0.20 | 5.91 | 9.3 | 9.06 | 5.93 | 10.4 | 8.69 | 7.11 | 1.25 | 3.36 | 0.399 | 0.326 | 1.62 | 0.331 | 0.488 | 1.37 | 1.61 | 1.06 | 0.625 |
| 0.25 | 3.54 | 3.18 | 3.33 | 1.94 | 4.22 | 3.3 | 2.57 | 0.517 | 1.24 | 0.151 | 0.125 | 0.519 | 0.128 | 0.172 | 0.427 | 0.515 | 0.312 | 0.171 |
| 0.30 | 2.98 | 1.33 | 1.4 | 0.822 | 1.74 | 1.32 | 1.04 | 0.267 | 0.483 | 0.0947 | 0.0845 | 0.189 | 0.088 | 0.0866 | 0.159 | 0.189 | 0.11 | 0.0626 |
| 0.35 | 2.87 | 0.731 | 0.722 | 0.469 | 0.828 | 0.637 | 0.533 | 0.205 | 0.215 | 0.0927 | 0.0847 | 0.0939 | 0.0907 | 0.0665 | 0.0892 | 0.0975 | 0.0575 | 0.0389 |
| 0.40 | 2.85 | 0.516 | 0.465 | 0.339 | 0.487 | 0.391 | 0.347 | 0.223 | 0.13 | 0.108 | 0.0965 | 0.0749 | 0.107 | 0.0637 | 0.084 | 0.0819 | 0.0473 | 0.035 |
| 0.45 | 2.86 | 0.433 | 0.363 | 0.287 | 0.353 | 0.302 | 0.273 | 0.282 | 0.12 | 0.132 | 0.114 | 0.0823 | 0.133 | 0.0648 | 0.102 | 0.094 | 0.0485 | 0.0352 |
| 0.50 | 2.85 | 0.406 | 0.339 | 0.273 | 0.306 | 0.278 | 0.25 | 0.374 | 0.149 | 0.165 | 0.138 | 0.102 | 0.17 | 0.0658 | 0.136 | 0.12 | 0.0527 | 0.0356 |
| 0.55 | 2.86 | 0.43 | 0.363 | 0.29 | 0.308 | 0.29 | 0.262 | 0.505 | 0.208 | 0.212 | 0.175 | 0.136 | 0.229 | 0.0663 | 0.186 | 0.159 | 0.0573 | 0.0353 |
| 0.60 | 2.86 | 0.534 | 0.464 | 0.344 | 0.364 | 0.336 | 0.327 | 0.689 | 0.298 | 0.286 | 0.235 | 0.19 | 0.339 | 0.0665 | 0.268 | 0.218 | 0.0604 | 0.0352 |
| 0.65 | 2.87 | 0.811 | 0.722 | 0.477 | 0.532 | 0.44 | 0.509 | 0.946 | 0.435 | 0.416 | 0.363 | 0.291 | 0.579 | 0.0699 | 0.423 | 0.315 | 0.0624 | 0.0392 |
| 0.70 | 2.99 | 1.55 | 1.4 | 0.831 | 0.975 | 0.696 | 1.02 | 1.27 | 0.64 | 0.716 | 0.673 | 0.534 | 1.2 | 0.09 | 0.797 | 0.507 | 0.0643 | 0.0629 |
| 0.75 | 3.54 | 3.66 | 3.33 | 1.95 | 2.28 | 1.5 | 2.57 | 1.65 | 0.916 | 1.62 | 1.57 | 1.22 | 2.98 | 0.175 | 1.9 | 1.04 | 0.0786 | 0.172 |
| 0.80 | 5.91 | 9.8 | 9.06 | 5.94 | 6.48 | 4.49 | 7.13 | 2.08 | 1.24 | 4.91 | 4.63 | 3.59 | 7.99 | 0.488 | 5.44 | 3.04 | 0.166 | 0.626 |
| 0.85 | 15.6 | 25.6 | 24.3 | 20.3 | 19.3 | 16.4 | 17.4 | 3.09 | 1.67 | 17.6 | 15.2 | 12.4 | 18.4 | 1.59 | 15 | 11.8 | 0.62 | 2.55 |

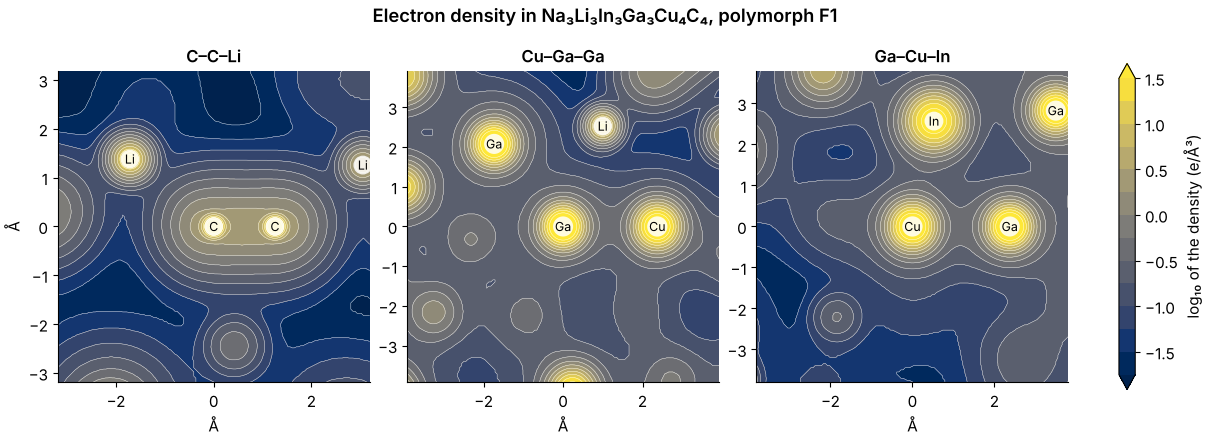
The density of all electrons in planes through C–C–Li, Cu–Ga–Ga and Ga–Cu–In, with contours a quarter of a decade apart. Atoms within 0.35 Å of a plane are labelled.

The electron localisation function, ELF, is near 1 where electrons pair, 0.5 in a uniform gas, and near 0 between closed shells. It was found from the smooth valence orbitals on a grid of 40×56×108 points, so it is only qualitative near a nucleus, and means nothing inside the cores. These are its values along the same lines.

| Share | C–C | Ga–Cu | Cu–Cu | Ga–Ga | In–Cu | In–Ga | In–In | Li–C | Na–C | Li–Ga | Li–Cu | Na–Cu | Li–In | Li–Li | Na–In | Na–Ga | Na–Li | Na–Na |
| --- | --- | --- | --- | --- | --- | --- | --- | --- | --- | --- | --- | --- | --- | --- | --- | --- | --- | --- |
| 0.25 | 0.55 | 0.22 | 0.17 | 0.21 | 0.15 | 0.18 | 0.21 | 0.35 | 0.34 | 0.03 | 0.01 | 0.28 | 0.02 | 0.03 | 0.24 | 0.28 | 0.20 | 0.10 |
| 0.30 | 0.73 | 0.34 | 0.22 | 0.29 | 0.25 | 0.25 | 0.27 | 0.05 | 0.23 | 0.02 | 0.03 | 0.08 | 0.03 | 0.01 | 0.06 | 0.08 | 0.04 | 0.02 |
| 0.35 | 0.83 | 0.41 | 0.21 | 0.31 | 0.27 | 0.24 | 0.26 | 0.04 | 0.07 | 0.09 | 0.12 | 0.02 | 0.12 | 0.03 | 0.02 | 0.02 | 0.01 | 0.02 |
| 0.40 | 0.87 | 0.42 | 0.20 | 0.31 | 0.25 | 0.22 | 0.29 | 0.21 | 0.02 | 0.31 | 0.32 | 0.04 | 0.35 | 0.04 | 0.13 | 0.06 | 0.03 | 0.05 |
| 0.45 | 0.90 | 0.43 | 0.25 | 0.35 | 0.27 | 0.30 | 0.38 | 0.64 | 0.06 | 0.51 | 0.41 | 0.16 | 0.46 | 0.07 | 0.46 | 0.25 | 0.07 | 0.09 |
| 0.50 | 0.90 | 0.41 | 0.28 | 0.40 | 0.31 | 0.44 | 0.41 | 0.91 | 0.25 | 0.56 | 0.37 | 0.28 | 0.45 | 0.08 | 0.68 | 0.52 | 0.12 | 0.11 |
| 0.55 | 0.90 | 0.32 | 0.24 | 0.36 | 0.29 | 0.50 | 0.32 | 0.95 | 0.51 | 0.51 | 0.30 | 0.30 | 0.36 | 0.07 | 0.64 | 0.61 | 0.15 | 0.09 |
| 0.60 | 0.87 | 0.24 | 0.20 | 0.31 | 0.22 | 0.46 | 0.23 | 0.96 | 0.64 | 0.42 | 0.23 | 0.26 | 0.28 | 0.04 | 0.47 | 0.54 | 0.16 | 0.04 |
| 0.65 | 0.82 | 0.22 | 0.21 | 0.31 | 0.19 | 0.42 | 0.23 | 0.96 | 0.69 | 0.39 | 0.18 | 0.21 | 0.28 | 0.03 | 0.35 | 0.45 | 0.11 | 0.02 |
| 0.70 | 0.72 | 0.21 | 0.22 | 0.29 | 0.21 | 0.40 | 0.26 | 0.95 | 0.70 | 0.37 | 0.20 | 0.20 | 0.28 | 0.00 | 0.32 | 0.42 | 0.05 | 0.01 |
| 0.75 | 0.55 | 0.15 | 0.17 | 0.21 | 0.19 | 0.30 | 0.20 | 0.92 | 0.66 | 0.28 | 0.21 | 0.23 | 0.20 | 0.06 | 0.27 | 0.35 | 0.01 | 0.11 |

| Pair | Mean ELF where the density is least |
| --- | --- |
| C–C | 0.88 |
| Ga–Cu | 0.35 |
| Cu–Cu | 0.25 |
| Ga–Ga | 0.42 |
| In–Cu | 0.27 |
| In–Ga | 0.38 |
| In–In | 0.35 |
| Li–C | 0.04 |
| Na–C | 0.03 |
| Li–Ga | 0.04 |
| Li–Cu | 0.04 |
| Na–Cu | 0.05 |
| Li–In | 0.03 |
| Li–Li | 0.04 |
| Na–In | 0.04 |
| Na–Ga | 0.04 |
| Na–Li | 0.03 |
| Na–Na | 0.04 |

Its maxima above 0.6 that lie over 0.45 Å from every nucleus mark bonding pairs, lone pairs, or the closed outer shell of an anion or a cation. One this close to a heavy atom can lie inside its core. In a void with almost no density the function is unreliable. This is the highest beside each site.

| Nearest site | ELF | Fractional position | Distance (Å) | Next nearest | Its distance (Å) |
| --- | --- | --- | --- | --- | --- |
| C12 | 0.97 | 0.750 0.393 0.315 | 0.87 | Li1 | 1.54 |
| C3 | 0.96 | 0.200 0.054 0.250 | 0.75 | Li2 | 1.34 |
| C2 | 0.96 | 0.700 0.518 0.444 | 0.85 | Li8 | 1.75 |
| C6 | 0.96 | 0.050 0.304 0.454 | 0.85 | Li5 | 1.52 |
| C9 | 0.96 | 0.325 0.964 0.454 | 0.78 | Li4 | 1.62 |
| C10 | 0.96 | 0.950 0.732 0.454 | 0.82 | Li8 | 1.60 |
| C7 | 0.96 | 0.725 0.750 0.250 | 0.79 | Li7 | 1.45 |
| C8 | 0.96 | 0.500 0.839 0.370 | 0.84 | Li4 | 1.64 |
| C5 | 0.96 | 0.650 0.089 0.444 | 0.76 | Li4 | 1.58 |
| C11 | 0.96 | 0.175 0.607 0.306 | 0.89 | Li9 | 1.40 |
| C4 | 0.96 | 0.375 0.268 0.370 | 0.78 | Li1 | 1.73 |
| C1 | 0.96 | 0.275 0.554 0.491 | 0.88 | Na5 | 1.74 |
| Ga9 | 0.83 | 0.125 0.768 0.194 | 1.59 | Li9 | 1.94 |
| Li9 | 0.77 | 0.400 0.482 0.222 | 1.87 | In2 | 1.88 |
| In9 | 0.75 | 0.575 0.839 0.583 | 1.77 | Na2 | 1.82 |
| Na2 | 0.73 | 0.775 0.946 0.583 | 1.75 | In9 | 1.77 |
| In5 | 0.73 | 0.275 0.143 0.583 | 1.73 | Na7 | 1.82 |
| In4 | 0.71 | 0.950 0.500 0.602 | 1.75 | Na5 | 1.77 |
| Ga2 | 0.70 | 0.750 0.286 0.148 | 1.43 | Na4 | 1.85 |
| Ga7 | 0.69 | 0.825 0.911 0.139 | 1.49 | Li3 | 1.76 |

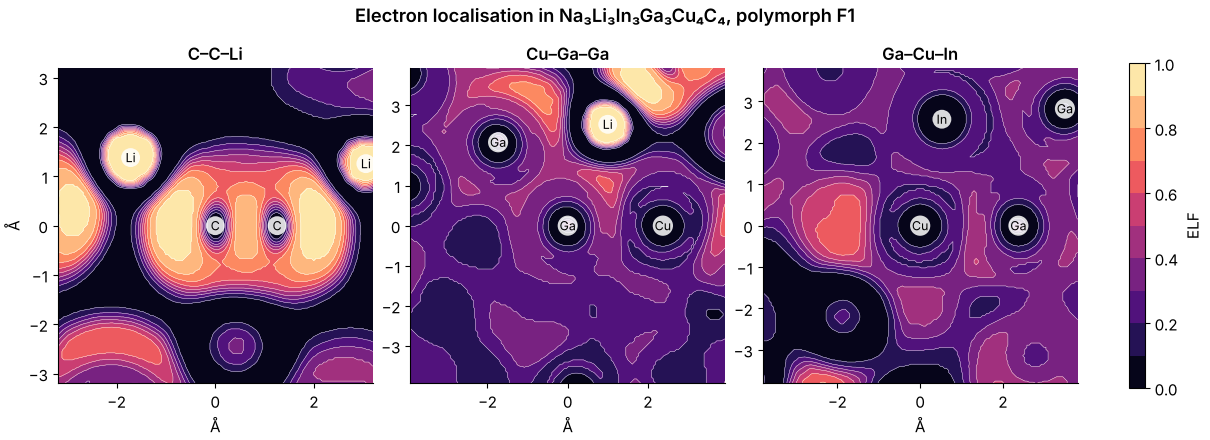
The electron localisation function of the valence electrons in planes through C–C–Li, Cu–Ga–Ga and Ga–Cu–In. Atoms within 0.35 Å of a plane are labelled, and values inside their cores mean nothing. Any specks or ragged edges where the density is low are numerical noise.

VASP averages an electron's electrostatic energy in the smooth density over a small sphere round each nucleus. Between atoms of one element, a lower energy tends to bind the core electrons more tightly. It isn't a core level, which also feels exchange and correlation, and the true shape of the atom's own shells inside its sphere. So calculated core levels can split by more or less. These are VASP's values in eV, with the atoms in order of atomic number.

```
 average (electrostatic) potential at core
       1 -41.6325       2 -42.0341       3 -42.6017       4 -41.6518       5 -41.9029
       6 -41.8123       7 -42.3490       8 -41.8657       9 -42.0987      10-117.2160
      11-117.3633      12-117.5993      13-117.5487      14-117.3111      15-117.3321
      16-117.6932      17-117.7364      18-117.2380      19-117.2501      20-117.7426
      21-117.7855      22 -50.9819      23 -50.9160      24 -50.8441      25 -50.8227
      26 -50.6967      27 -51.1762      28 -50.8210      29 -50.5410      30 -51.0293
      31 -61.4799      32 -61.4435      33 -61.6418      34 -61.5319      35 -61.4446
      36 -61.4362      37 -61.3860      38 -61.4969      39 -61.6791      40 -61.5318
      41 -61.4059      42 -61.5575      43 -71.1709      44 -71.1497      45 -71.0537
      46 -71.1483      47 -71.1018      48 -71.3028      49 -71.1227      50 -71.1180
      51 -70.8917      52 -80.1602      53 -80.0140      54 -80.2179      55 -80.0693
      56 -80.0831      57 -80.1673      58 -80.2904      59 -80.3038      60 -79.9829
```

| Site | Energy at the core (eV) | Below the element's mean (eV) | Madelung potential of the Bader charges (V) | Of the nominal charges (V) |
| --- | --- | --- | --- | --- |
| Na1 | -50.982 | +0.11 | -2.01 | -24.42 |
| Na2 | -50.916 | +0.05 | +6.53 | -115.72 |
| Na3 | -50.844 | -0.03 | +1.52 | -63.67 |
| Na4 | -50.823 | -0.05 | +2.03 | -62.35 |
| Na5 | -50.697 | -0.17 | +6.64 | -109.06 |
| Na6 | -51.176 | +0.31 | -1.07 | -34.28 |
| Na7 | -50.821 | -0.05 | +6.35 | -116.04 |
| Na8 | -50.541 | -0.33 | +6.75 | -146.57 |
| Na9 | -51.029 | +0.16 | -0.69 | -35.34 |
| Li1 | -41.633 | -0.36 | +6.60 | -156.36 |
| Li2 | -42.034 | +0.04 | -1.65 | -29.50 |
| Li3 | -42.602 | +0.61 | -2.23 | -23.48 |
| Li4 | -41.652 | -0.34 | +6.53 | -154.25 |
| Li5 | -41.903 | -0.09 | +6.84 | -157.45 |
| Li6 | -41.812 | -0.18 | +7.65 | -158.84 |
| Li7 | -42.349 | +0.35 | +1.04 | -67.12 |
| Li8 | -41.866 | -0.13 | +7.52 | -158.52 |
| Li9 | -42.099 | +0.10 | +3.64 | -91.09 |
| In1 | -80.160 | +0.02 | -10.57 | +72.83 |
| In2 | -80.014 | -0.13 | +0.30 | +27.89 |
| In3 | -80.218 | +0.07 | -12.70 | +87.96 |
| In4 | -80.069 | -0.07 | +0.04 | +34.69 |
| In5 | -80.083 | -0.06 | +3.69 | +18.39 |
| In6 | -80.167 | +0.02 | -9.10 | +73.14 |
| In7 | -80.290 | +0.15 | -13.77 | +91.53 |
| In8 | -80.304 | +0.16 | -9.63 | +76.95 |
| In9 | -79.983 | -0.16 | +2.72 | +21.37 |
| Ga1 | -71.171 | +0.05 | -9.74 | +80.32 |
| Ga2 | -71.150 | +0.03 | -7.64 | +57.41 |
| Ga3 | -71.054 | -0.06 | -10.94 | +84.56 |
| Ga4 | -71.148 | +0.03 | -14.05 | +96.04 |
| Ga5 | -71.102 | -0.02 | -17.94 | +113.19 |
| Ga6 | -71.303 | +0.19 | -16.82 | +112.62 |
| Ga7 | -71.123 | 0.00 | -8.47 | +70.65 |
| Ga8 | -71.118 | 0.00 | -17.09 | +104.85 |
| Ga9 | -70.892 | -0.23 | +0.54 | +37.04 |
| Cu1 | -61.480 | -0.02 | -15.17 | +113.22 |
| Cu2 | -61.444 | -0.06 | -13.09 | +95.87 |
| Cu3 | -61.642 | +0.14 | -15.38 | +109.98 |
| Cu4 | -61.532 | +0.03 | -14.06 | +111.67 |
| Cu5 | -61.445 | -0.06 | -14.29 | +111.90 |
| Cu6 | -61.436 | -0.07 | -14.92 | +109.59 |
| Cu7 | -61.386 | -0.12 | +1.55 | +39.86 |
| Cu8 | -61.497 | -0.01 | -14.59 | +111.78 |
| Cu9 | -61.679 | +0.18 | -15.19 | +114.68 |
| Cu10 | -61.532 | +0.03 | -14.28 | +107.62 |
| Cu11 | -61.406 | -0.10 | -15.72 | +111.36 |
| Cu12 | -61.557 | +0.05 | -11.43 | +86.45 |
| C1 | -117.216 | -0.27 | +17.45 | -100.98 |
| C2 | -117.363 | -0.12 | +17.59 | -109.63 |
| C3 | -117.599 | +0.11 | +15.62 | -82.38 |
| C4 | -117.549 | +0.06 | +18.20 | -108.90 |
| C5 | -117.311 | -0.17 | +18.76 | -108.48 |
| C6 | -117.332 | -0.15 | +14.97 | -108.10 |
| C7 | -117.693 | +0.21 | +16.87 | -83.36 |
| C8 | -117.736 | +0.25 | +19.20 | -108.05 |
| C9 | -117.238 | -0.25 | +17.63 | -107.58 |
| C10 | -117.250 | -0.23 | +17.57 | -109.28 |
| C11 | -117.743 | +0.26 | +18.95 | -98.19 |
| C12 | -117.785 | +0.30 | +16.89 | -99.65 |

The Madelung potentials are Ewald sums over point charges at the other nuclei. A higher one binds electrons more tightly, but it leaves out the atom's own charge and the shapes of its neighbours, so it need not follow small shifts. Their energy, E = ½ Σ qV, is -0.27 eV per atom with the Bader charges and 47.33 with the nominal ones.

Maxima of the density away from the nuclei hold 0.075 electrons per atom, which are counted for no atom.

## Thermal expansion and heat capacity of polymorph F1

The phonons here are calculated in the learned interatomic potential that was used for the structure search.

A harmonic crystal doesn't expand. A real one does because its frequencies change with strain, so that straining it can lower the phonons' free energy at the cost of some elastic energy. Two routes are taken. The first expands to first order about the static structure, which gives every direction. The second finds the least of the free energy over several volumes, which also gives the bulk modulus against temperature, but it keeps the static shape of the cell at each volume. Neither includes the change of frequency that the phonons' own amplitudes bring.

Polymorph F1's values are those of ordering F1-1 (P1, 60 atoms) alone. It stands for 99% of the weight at 300 K, which is its own and that of any other orderings that weren't calculated and are assigned to it. It is periodic, so disorder among the sites isn't included.

### Polymorph F1

The ordering (P1, 60 atoms) was taken from DFT and relaxed again in the learned potential, since phonons need a structure at rest in the forces that are used. Its volume went from 16.517 to 16.911 Å³ per atom, a change of 2.4%, and the furthest that an atom moved within the cell was 0.090 Å. The conventional cell is then a = 6.353, b = 9.377 and c = 17.637 Å, with α = 92.2°, β = 98.0° and γ = 102.2°.

The force constants come from moving each of the 60 atoms of the primitive cell by ±0.02 Å along three axes, in a supercell of 2520 atoms whose shortest repeat is 36.7 Å. On a mesh of 10×8×4 wave vectors, which avoids Γ, the frequencies reach 56.54 THz and average 7.04 THz. The lowest is 0.22 THz, so none is imaginary.

The mesh's modes are spread as follows, per atom of the crystal. Each mode is divided among the elements by their shares of its kinetic energy.

| Frequency (THz) | All | Li | C | Na | Cu | Ga | In |
| --- | --- | --- | --- | --- | --- | --- | --- |
| 0.00 to 1.88 | 0.2897 | 0.0036 | 0.0084 | 0.0153 | 0.0643 | 0.0695 | 0.1286 |
| 1.88 to 3.77 | 0.8027 | 0.0173 | 0.0429 | 0.1871 | 0.1801 | 0.1533 | 0.2220 |
| 3.77 to 5.65 | 0.7409 | 0.0504 | 0.0852 | 0.1802 | 0.2080 | 0.1264 | 0.0907 |
| 5.65 to 7.54 | 0.4617 | 0.0593 | 0.1277 | 0.0526 | 0.1284 | 0.0854 | 0.0083 |
| 7.54 to 9.42 | 0.2250 | 0.0345 | 0.1481 | 0.0078 | 0.0192 | 0.0151 | 0.0003 |
| 9.42 to 11.31 | 0.1707 | 0.1114 | 0.0552 | 0.0040 | 0.0000 | 0.0001 | 0.0001 |
| 11.31 to 13.19 | 0.1345 | 0.1118 | 0.0202 | 0.0024 | 0.0000 | 0.0000 | 0.0000 |
| 13.19 to 15.08 | 0.0748 | 0.0617 | 0.0123 | 0.0006 | 0.0000 | 0.0001 | 0.0000 |
| 54.66 to 56.54 | 0.1000 | 0.0000 | 0.1000 | 0.0000 | 0.0000 | 0.0000 | 0.0000 |

#### Heat capacity and entropy

With x = hν/kT, a mode adds k·x²eˣ/(eˣ − 1)² to the heat capacity, k[x/(eˣ − 1) − ln(1 − e⁻ˣ)] to the entropy, and hν/2 + kT ln(1 − e⁻ˣ) to the free energy. These are averaged over the mesh, and given per atom. The mean square frequency is 143.13 THz², which corresponds to a Debye temperature of (h/k)·√(5⟨ν²⟩/3) = 741 K.

| T (K) | Free energy (meV) | Energy (meV) | Entropy (k) | Cv (k) | Cv (J/(g K)) |
| --- | --- | --- | --- | --- | --- |
| 0 | 43.70 | 43.70 | 0.0000 | 0.0000 | 0.0000 |
| 30 | 43.55 | 44.06 | 0.1980 | 0.4224 | 0.0743 |
| 40 | 43.31 | 44.53 | 0.3539 | 0.6746 | 0.1186 |
| 50 | 42.93 | 45.22 | 0.5310 | 0.9187 | 0.1616 |
| 75 | 41.28 | 47.78 | 1.0051 | 1.4281 | 0.2511 |
| 100 | 38.61 | 51.27 | 1.4689 | 1.7927 | 0.3153 |
| 125 | 34.98 | 55.43 | 1.8983 | 2.0507 | 0.3606 |
| 150 | 30.46 | 60.05 | 2.2894 | 2.2354 | 0.3931 |
| 200 | 19.09 | 70.24 | 2.9680 | 2.4698 | 0.4343 |
| 250 | 5.04 | 81.19 | 3.5347 | 2.6034 | 0.4578 |
| 300 | −11.25 | 92.60 | 4.0172 | 2.6856 | 0.4723 |
| 350 | −29.48 | 104.30 | 4.4355 | 2.7399 | 0.4818 |
| 400 | −49.40 | 116.19 | 4.8040 | 2.7784 | 0.4886 |
| 450 | −70.82 | 128.23 | 5.1330 | 2.8073 | 0.4937 |
| 500 | −93.59 | 140.37 | 5.4300 | 2.8302 | 0.4977 |
| 600 | −142.68 | 164.92 | 5.9492 | 2.8646 | 0.5037 |
| 700 | −195.91 | 189.72 | 6.3928 | 2.8895 | 0.5081 |
| 800 | −252.70 | 214.70 | 6.7799 | 2.9085 | 0.5115 |
| 900 | −312.63 | 239.83 | 7.1234 | 2.9232 | 0.5140 |
| 1000 | −375.37 | 265.07 | 7.4320 | 2.9349 | 0.5161 |

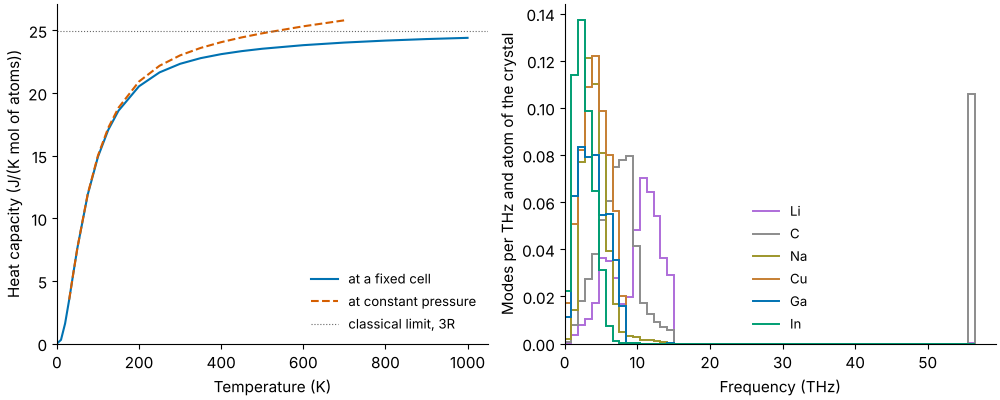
The lattice's heat capacity in F1 (left), and the density of the phonons from which it comes, divided among the elements by their shares of each mode's kinetic energy (right). The curve at constant pressure ends before the strain from warming passes 1.7% in the mean or 3% in one direction.

#### Stiffness

The cell was strained by ±0.6% in each of the six Voigt directions, with shears as engineering strains, and its atoms were relaxed each time. x, y and z are the Cartesian axes in which the conventional cell's unit vectors are a = (1.000, 0.000, 0.000), b = (−0.211, 0.977, 0.000), c = (−0.138, −0.070, 0.988). Stresses are in GPa, and positive in tension.

| Strain | xx | yy | zz | yz | xz | xy | Energy (meV/atom) | Largest shift (Å) |
| --- | --- | --- | --- | --- | --- | --- | --- | --- |
| +xx | 0.482 | 0.211 | 0.151 | 0.005 | −0.005 | 0.003 | 0.154 | 0.025 |
| −xx | −0.501 | −0.217 | −0.160 | −0.005 | 0.006 | −0.003 | 0.158 | 0.026 |
| +yy | 0.211 | 0.430 | 0.153 | −0.006 | 0.000 | 0.002 | 0.138 | 0.030 |
| −yy | −0.217 | −0.447 | −0.161 | 0.005 | 0.000 | 0.001 | 0.141 | 0.027 |
| +zz | 0.154 | 0.154 | 0.392 | 0.006 | 0.000 | 0.001 | 0.126 | 0.017 |
| −zz | −0.158 | −0.159 | −0.407 | −0.006 | 0.000 | 0.000 | 0.129 | 0.016 |
| +yz | 0.004 | −0.007 | 0.005 | 0.117 | 0.010 | 0.007 | 0.038 | 0.015 |
| −yz | −0.006 | 0.004 | −0.007 | −0.117 | −0.010 | −0.007 | 0.038 | 0.015 |
| +xz | −0.006 | −0.001 | −0.001 | 0.010 | 0.110 | 0.007 | 0.035 | 0.014 |
| −xz | 0.004 | 0.000 | −0.001 | −0.010 | −0.111 | −0.006 | 0.036 | 0.014 |
| +xy | 0.001 | −0.001 | 0.001 | 0.007 | 0.005 | 0.117 | 0.037 | 0.031 |
| −xy | −0.004 | −0.003 | 0.001 | −0.007 | −0.008 | −0.116 | 0.037 | 0.034 |

Each column of the stiffness is the difference between two such stresses over 0.012. So C₁₁ = (0.482 − (−0.501))/0.012 = 81.9 GPa. Making the matrix symmetric and giving it the relaxed structure's symmetry changes no entry by more than 0.1 GPa.

| C (GPa) | xx | yy | zz | yz | xz | xy |
| --- | --- | --- | --- | --- | --- | --- |
| xx | 81.9 | 35.7 | 26.0 | 0.8 | −0.9 | 0.5 |
| yy | 35.7 | 73.0 | 26.1 | −0.9 | 0.0 | 0.1 |
| zz | 26.0 | 26.1 | 66.6 | 0.9 | 0.0 | 0.0 |
| yz | 0.8 | −0.9 | 0.9 | 19.4 | 1.7 | 1.2 |
| xz | −0.9 | 0.0 | 0.0 | 1.7 | 18.4 | 1.1 |
| xy | 0.5 | 0.1 | 0.0 | 1.2 | 1.1 | 19.4 |

Its least eigenvalue is 17.1 GPa, so it resists every strain. Its inverse is the compliance S, and one over the sum of S's upper left nine entries is the static bulk modulus under even pressure, 43.4 GPa.

#### Grüneisen parameters

The force constants were calculated again in each of the twelve strained cells. A mode with eigenvector e and angular frequency ω then has γᵢ = −⟨e|∂D/∂εᵢ|e⟩/(2ω²) = −∂ln ω/∂εᵢ, where D is the dynamical matrix, and its volume parameter is the mean of γ along x, y and z. The optical modes at Γ are these. Modes within 0.005 THz share their mean. No separate long-range electric term is added to the phonons, so the splitting of longitudinal from transverse optical modes is missing at Γ and rough near it.

| Mode | THz | Mostly | γ xx | γ yy | γ zz | γ volume |
| --- | --- | --- | --- | --- | --- | --- |
| 4 | 0.69 | Cu 45% | 6.94 | 3.69 | −2.56 | 2.69 |
| 5 | 0.90 | In 63% | 0.73 | 5.19 | 0.64 | 2.19 |
| 6 | 1.00 | In 52% | 3.54 | 0.93 | −0.82 | 1.21 |
| 7 | 1.09 | Ga 45% | 1.33 | 4.01 | −1.51 | 1.27 |
| 8 | 1.18 | In 48% | 2.27 | 0.40 | 0.94 | 1.20 |
| 9 | 1.20 | In 67% | 1.59 | 3.38 | 0.87 | 1.95 |
| 10 | 1.28 | In 25% | 1.71 | 2.06 | 1.23 | 1.67 |
| 11 | 1.32 | In 49% | −0.93 | 4.70 | 0.82 | 1.53 |
| 12 | 1.38 | Cu 30% | 2.51 | 0.62 | 0.73 | 1.29 |
| 13 | 1.50 | In 46% | 1.15 | 2.42 | 1.85 | 1.81 |
| 14 | 1.53 | In 29% | 1.01 | 2.03 | 1.09 | 1.38 |
| 15 | 1.61 | Cu 35% | 0.99 | 1.83 | 1.26 | 1.36 |
| 16 | 1.68 | In 45% | 0.81 | 1.34 | 1.13 | 1.09 |
| 17 | 1.77 | Ga 51% | 0.58 | 2.73 | 0.88 | 1.40 |
| 18 | 1.83 | In 49% | 1.42 | 2.01 | 1.11 | 1.51 |
| 19 | 1.89 | In 40% | −0.21 | 1.40 | 1.91 | 1.03 |
| 20 | 2.00 | In 57% | 0.61 | 1.07 | 1.24 | 0.98 |
| 21 | 2.01 | In 36% | 1.38 | 1.76 | 0.63 | 1.26 |
| 22 | 2.06 | In 38% | 0.06 | 2.09 | 1.56 | 1.24 |
| 23 | 2.15 | In 33% | 1.10 | 2.02 | 2.03 | 1.72 |
| 24 | 2.20 | In 40% | 1.68 | 0.93 | 1.11 | 1.24 |
| 25 | 2.23 | In 60% | 0.67 | 0.40 | 1.19 | 0.75 |
| 26 | 2.29 | Ga 30% | 1.33 | 2.85 | 1.20 | 1.79 |
| 27 | 2.30 | In 44% | 1.30 | 0.50 | 1.18 | 0.99 |
| 28 | 2.32 | In 35% | 2.45 | 2.40 | 0.89 | 1.92 |
| 29 | 2.34 | Na 42% | 3.62 | 1.99 | 1.24 | 2.28 |
| 30 | 2.36 | Na 37% | 1.87 | 3.03 | 2.23 | 2.37 |
| 31 | 2.41 | In 42% | 1.29 | 1.04 | 1.80 | 1.38 |
| 32 | 2.44 | In 35% | 2.33 | 1.54 | 0.87 | 1.58 |
| 33 | 2.49 | In 27% | 1.38 | 1.72 | 1.73 | 1.61 |
| 34 | 2.56 | Na 42% | 2.46 | 3.66 | 1.62 | 2.58 |
| 35 | 2.58 | Ga 44% | 2.81 | 1.78 | 0.82 | 1.80 |
| 36 | 2.59 | Ga 27% | 2.45 | 2.30 | 1.14 | 1.96 |
| 37 | 2.64 | In 38% | 1.99 | 1.84 | 1.49 | 1.77 |
| 38 | 2.66 | Na 38% | 1.47 | 1.89 | 0.87 | 1.41 |
| 39 | 2.70 | Na 44% | 3.69 | 1.55 | 1.25 | 2.16 |
| 40 | 2.76 | In 34% | 1.14 | 1.64 | 1.47 | 1.42 |
| 41 | 2.77 | In 32% | 0.77 | 0.80 | 1.51 | 1.02 |
| 42 | 2.81 | Ga 28% | 1.87 | 2.02 | 1.00 | 1.63 |
| 43 | 2.82 | In 43% | 1.54 | 1.53 | 1.06 | 1.38 |
| 44 | 2.87 | Cu 31% | 1.90 | 1.20 | 1.18 | 1.43 |
| 45 | 2.91 | Na 34% | 1.47 | 2.00 | 1.38 | 1.62 |
| 46 | 2.95 | In 37% | 1.45 | 0.61 | 1.38 | 1.15 |
| 47 | 3.01 | Na 37% | 2.21 | 0.66 | 1.71 | 1.53 |
| 48 | 3.05 | Cu 35% | 2.66 | 1.02 | 0.55 | 1.41 |
| 49 | 3.09 | Cu 32% | 1.83 | 1.70 | 1.20 | 1.57 |
| 50 | 3.12 | In 35% | 1.73 | 1.30 | 1.20 | 1.41 |
| 51 | 3.17 | In 36% | 1.61 | 1.81 | 0.95 | 1.45 |
| 52 | 3.20 | Na 45% | 1.71 | 1.47 | 1.24 | 1.47 |
| 53 | 3.29 | C 24% | 1.52 | 1.50 | 0.22 | 1.08 |
| 54 | 3.34 | Cu 52% | 1.43 | 1.60 | 1.01 | 1.35 |
| 55 | 3.37 | In 32% | 1.88 | 0.90 | 1.07 | 1.29 |
| 56 | 3.39 | In 26% | 1.95 | 1.63 | 0.77 | 1.45 |
| 57 | 3.45 | Cu 32% | 1.71 | 1.77 | 1.00 | 1.49 |
| 58 | 3.47 | Cu 26% | 1.28 | 2.23 | 1.16 | 1.55 |
| 59 | 3.50 | Na 43% | 1.11 | 2.44 | 1.63 | 1.72 |
| 60 | 3.53 | Na 30% | 1.50 | 2.09 | 1.45 | 1.68 |
| 61 | 3.55 | Cu 32% | 2.49 | 1.35 | 1.03 | 1.62 |
| 62 | 3.60 | Na 45% | 1.85 | 1.26 | 2.01 | 1.71 |
| 63 | 3.65 | Na 55% | 1.83 | 1.47 | 1.50 | 1.60 |
| 64 | 3.71 | Na 30% | 0.75 | 1.20 | 1.67 | 1.21 |
| 65 | 3.74 | Cu 33% | 1.24 | 1.16 | 0.99 | 1.13 |
| 66 | 3.75 | Cu 44% | 1.20 | 1.62 | 1.36 | 1.39 |
| 67 | 3.80 | Cu 35% | 1.69 | 1.20 | 1.10 | 1.33 |
| 68 | 3.82 | Na 41% | 1.64 | 1.05 | 1.40 | 1.36 |
| 69 | 3.87 | Cu 30% | 1.56 | 1.13 | 1.11 | 1.27 |
| 70 | 3.95 | Na 35% | 1.99 | 1.12 | 1.25 | 1.45 |
| 71 | 3.96 | Na 39% | 1.83 | 1.40 | 1.62 | 1.62 |
| 72 | 3.99 | Cu 46% | 1.43 | 1.17 | 1.01 | 1.20 |
| 73 | 4.04 | Cu 28% | 1.40 | 1.53 | 1.43 | 1.45 |
| 74 | 4.14 | Cu 34% | 0.61 | 0.94 | 1.31 | 0.96 |
| 75 | 4.15 | Na 31% | 1.59 | 1.77 | 1.25 | 1.54 |
| 76 | 4.24 | Cu 40% | 1.72 | 2.10 | 0.97 | 1.60 |
| 77 | 4.26 | Na 45% | 1.43 | 2.27 | 1.16 | 1.62 |
| 78 | 4.29 | Cu 35% | 1.18 | 1.20 | 1.40 | 1.26 |
| 79 | 4.34 | Cu 41% | 1.27 | 1.32 | 1.13 | 1.24 |
| 80 | 4.37 | Cu 38% | 1.21 | 1.90 | 1.42 | 1.51 |
| 81 | 4.43 | Na 23% | 1.65 | 1.92 | 1.47 | 1.68 |
| 82 | 4.43 | Cu 60% | 1.44 | 2.22 | 0.90 | 1.52 |
| 83 | 4.48 | Na 25% | 1.65 | 1.25 | 1.56 | 1.48 |
| 84 | 4.50 | Na 36% | 1.55 | 1.38 | 1.93 | 1.62 |
| 85 | 4.54 | Na 52% | 1.65 | 1.54 | 1.92 | 1.70 |
| 86 | 4.54 | Na 39% | 1.65 | 1.54 | 1.92 | 1.70 |
| 87 | 4.65 | Cu 40% | 1.49 | 1.91 | 1.18 | 1.53 |
| 88 | 4.67 | Na 30% | 1.24 | 1.58 | 1.64 | 1.48 |
| 89 | 4.69 | Na 32% | 1.36 | 1.66 | 1.27 | 1.43 |
| 90 | 4.73 | Cu 34% | 1.67 | 1.06 | 1.28 | 1.34 |
| 91 | 4.75 | Cu 25% | 0.73 | 1.40 | 0.97 | 1.03 |
| 92 | 4.78 | Cu 48% | 1.47 | 2.01 | 0.96 | 1.48 |
| 93 | 4.85 | Na 32% | 1.17 | 1.65 | 1.83 | 1.55 |
| 94 | 4.87 | Na 28% | 1.37 | 1.56 | 1.24 | 1.39 |
| 95 | 4.92 | Cu 30% | 1.23 | 1.34 | 1.12 | 1.23 |
| 96 | 4.92 | Cu 40% | 1.57 | 1.39 | 1.21 | 1.39 |
| 97 | 5.00 | Cu 49% | 1.67 | 1.78 | 1.02 | 1.49 |
| 98 | 5.07 | Na 37% | 1.69 | 1.45 | 2.77 | 1.97 |
| 99 | 5.08 | Cu 34% | 1.31 | 1.26 | 1.85 | 1.47 |
| 100 | 5.12 | Na 45% | 1.37 | 1.74 | 1.89 | 1.67 |
| 101 | 5.18 | Cu 36% | 1.86 | 1.21 | 1.09 | 1.38 |
| 102 | 5.20 | Na 27% | 1.32 | 1.45 | 1.29 | 1.35 |
| 103 | 5.25 | C 37% | 1.47 | 1.31 | 1.74 | 1.51 |
| 104 | 5.34 | Cu 39% | 2.11 | 1.29 | 1.46 | 1.62 |
| 105 | 5.36 | Cu 35% | 1.55 | 1.35 | 1.72 | 1.54 |
| 106 | 5.38 | Na 42% | 1.78 | 1.06 | 1.85 | 1.57 |
| 107 | 5.40 | Na 34% | 1.38 | 1.36 | 2.33 | 1.69 |
| 108 | 5.46 | Cu 44% | 1.47 | 1.47 | 1.24 | 1.40 |
| 109 | 5.54 | Cu 41% | 1.00 | 1.56 | 1.02 | 1.20 |
| 110 | 5.61 | Cu 50% | 1.68 | 1.65 | 0.97 | 1.44 |
| 111 | 5.67 | C 36% | 1.65 | 1.08 | 1.71 | 1.48 |
| 112 | 5.75 | C 39% | 2.04 | 0.97 | 2.27 | 1.76 |
| 113 | 5.80 | Na 30% | 1.74 | 1.87 | 2.10 | 1.91 |
| 114 | 5.85 | Cu 55% | 1.59 | 1.77 | 0.86 | 1.41 |
| 115 | 5.89 | C 32% | 1.28 | 1.08 | 1.35 | 1.24 |
| 116 | 6.01 | Ga 55% | 1.24 | 1.61 | 0.78 | 1.21 |
| 117 | 6.03 | Cu 47% | 1.12 | 0.98 | 0.79 | 0.96 |
| 118 | 6.13 | Cu 43% | 1.57 | 1.12 | 1.00 | 1.23 |
| 119 | 6.16 | Cu 46% | 1.48 | 1.48 | 1.05 | 1.34 |
| 120 | 6.23 | C 28% | 1.09 | 1.47 | 1.32 | 1.29 |
| 121 | 6.27 | Na 34% | 1.54 | 1.12 | 1.87 | 1.51 |
| 122 | 6.27 | C 50% | 1.54 | 1.12 | 1.87 | 1.51 |
| 123 | 6.46 | Cu 38% | 1.74 | 1.79 | 1.22 | 1.59 |
| 124 | 6.49 | C 32% | 1.10 | 1.47 | 1.80 | 1.45 |
| 125 | 6.59 | C 68% | 0.90 | 1.12 | 2.54 | 1.52 |
| 126 | 6.61 | Ga 52% | 2.25 | 1.16 | 0.54 | 1.32 |
| 127 | 6.67 | C 54% | 1.38 | 1.17 | 1.44 | 1.33 |
| 128 | 6.73 | Cu 56% | 2.34 | 0.87 | 0.37 | 1.19 |
| 129 | 6.85 | Cu 81% | 2.41 | 0.87 | 0.60 | 1.29 |
| 130 | 6.88 | C 69% | 1.29 | 0.91 | 1.72 | 1.31 |
| 131 | 6.97 | C 70% | 1.31 | 1.09 | 2.20 | 1.54 |
| 132 | 7.11 | Cu 57% | 2.79 | 0.95 | 0.45 | 1.39 |
| 133 | 7.16 | Li 45% | 1.49 | 1.27 | 1.67 | 1.48 |
| 134 | 7.19 | C 51% | 1.28 | 1.19 | 1.40 | 1.29 |
| 135 | 7.31 | C 34% | 1.22 | 1.80 | 0.94 | 1.32 |
| 136 | 7.38 | Cu 39% | 1.55 | 1.36 | 0.89 | 1.27 |
| 137 | 7.48 | C 35% | 1.25 | 2.10 | 0.89 | 1.41 |
| 138 | 7.61 | C 66% | 1.06 | 0.98 | 2.04 | 1.36 |
| 139 | 7.72 | C 70% | 0.95 | 1.18 | 0.76 | 0.96 |
| 140 | 7.75 | C 83% | 1.13 | 0.93 | 1.70 | 1.25 |
| 141 | 7.84 | Cu 61% | 1.08 | 2.35 | 0.51 | 1.31 |
| 142 | 8.04 | C 75% | 1.15 | 1.27 | 1.19 | 1.20 |
| 143 | 8.07 | Ga 46% | 1.83 | 1.40 | 0.47 | 1.23 |
| 144 | 8.26 | C 63% | 1.13 | 1.31 | 1.81 | 1.42 |
| 145 | 8.37 | C 83% | 1.36 | 1.36 | 1.79 | 1.50 |
| 146 | 8.40 | C 82% | 0.98 | 1.29 | 1.66 | 1.31 |
| 147 | 8.58 | C 68% | 1.07 | 1.20 | 1.42 | 1.23 |
| 148 | 8.77 | C 81% | 1.00 | 0.83 | 1.63 | 1.15 |
| 149 | 8.90 | C 81% | 1.07 | 1.47 | 1.27 | 1.27 |
| 150 | 8.99 | C 75% | 0.88 | 0.92 | 1.39 | 1.06 |
| 151 | 9.27 | C 67% | 1.10 | 1.10 | 1.11 | 1.10 |
| 152 | 9.37 | C 62% | 1.01 | 1.08 | 1.29 | 1.13 |
| 153 | 9.66 | C 66% | 1.37 | 1.13 | 1.51 | 1.34 |
| 154 | 9.69 | Li 56% | 1.49 | 1.30 | 1.35 | 1.38 |
| 155 | 9.88 | Li 53% | 1.51 | 1.11 | 2.00 | 1.54 |
| 156 | 10.18 | Li 68% | 0.98 | 1.25 | 1.81 | 1.35 |
| 157 | 10.30 | Li 76% | 1.21 | 1.42 | 1.77 | 1.47 |
| 158 | 10.41 | Li 68% | 1.01 | 0.98 | 1.53 | 1.17 |
| 159 | 10.69 | Li 83% | 1.52 | 1.60 | 1.87 | 1.66 |
| 160 | 10.89 | Li 79% | 0.96 | 1.52 | 1.72 | 1.40 |
| 161 | 11.16 | Li 80% | 1.39 | 0.93 | 1.68 | 1.34 |
| 162 | 11.25 | Li 81% | 1.35 | 1.35 | 1.63 | 1.45 |
| 163 | 11.38 | Li 81% | 1.35 | 1.20 | 1.61 | 1.39 |
| 164 | 11.46 | Li 86% | 1.26 | 1.19 | 1.35 | 1.27 |
| 165 | 11.96 | Li 87% | 1.10 | 1.38 | 1.79 | 1.42 |
| 166 | 12.15 | Li 82% | 1.12 | 1.05 | 1.43 | 1.20 |
| 167 | 12.41 | Li 86% | 1.25 | 1.09 | 1.43 | 1.26 |
| 168 | 12.75 | Li 85% | 1.35 | 1.31 | 1.41 | 1.36 |
| 169 | 12.96 | Li 84% | 1.28 | 1.64 | 1.44 | 1.45 |
| 170 | 13.43 | Li 79% | 1.31 | 1.28 | 2.18 | 1.59 |
| 171 | 13.50 | Li 84% | 0.90 | 1.14 | 1.26 | 1.10 |
| 172 | 14.05 | Li 81% | 0.93 | 0.86 | 1.85 | 1.21 |
| 173 | 14.78 | Li 84% | 1.49 | 1.02 | 1.55 | 1.35 |
| 174 | 15.01 | Li 83% | 0.78 | 1.04 | 2.36 | 1.39 |
| 175 | 55.81 | C 100% | 0.14 | 0.14 | 0.04 | 0.11 |
| 176 | 56.05 | C 100% | 0.17 | 0.13 | 0.10 | 0.14 |
| 177 | 56.30 | C 100% | 0.12 | 0.13 | 0.10 | 0.12 |
| 178 | 56.39 | C 100% | 0.17 | 0.07 | 0.15 | 0.13 |
| 179 | 56.47 | C 100% | 0.14 | 0.07 | 0.12 | 0.11 |
| 180 | 56.53 | C 100% | 0.09 | 0.11 | 0.23 | 0.14 |

Over the whole mesh, with the branches numbered by frequency at each wave vector:

| Branch | Range (THz) | Mean γ | Its standard deviation | Heat capacity at 300 K (k) | Mostly |
| --- | --- | --- | --- | --- | --- |
| 1 | 0.22 to 0.81 | 1.32 | 0.72 | 0.999 | Cu 39% |
| 2 | 0.24 to 0.92 | 1.70 | 0.65 | 0.999 | In 46% |
| 3 | 0.43 to 1.02 | 1.48 | 0.50 | 0.998 | In 48% |
| 4 | 0.70 to 1.08 | 1.44 | 0.51 | 0.998 | In 52% |
| 5 | 0.85 to 1.21 | 1.31 | 0.43 | 0.998 | In 42% |
| 6 | 0.92 to 1.32 | 1.21 | 0.27 | 0.997 | In 43% |
| 7 | 1.01 to 1.35 | 1.29 | 0.26 | 0.997 | In 45% |
| 8 | 1.15 to 1.43 | 1.32 | 0.30 | 0.996 | In 51% |
| 9 | 1.19 to 1.52 | 1.35 | 0.39 | 0.996 | In 49% |
| 10 | 1.24 to 1.55 | 1.42 | 0.31 | 0.996 | In 47% |
| 11 | 1.32 to 1.61 | 1.38 | 0.19 | 0.995 | In 46% |
| 12 | 1.40 to 1.66 | 1.42 | 0.26 | 0.995 | In 47% |
| 13 | 1.46 to 1.71 | 1.26 | 0.34 | 0.994 | In 43% |
| 14 | 1.55 to 1.76 | 1.20 | 0.22 | 0.994 | In 41% |
| 15 | 1.61 to 1.82 | 1.24 | 0.23 | 0.994 | In 41% |
| 16 | 1.68 to 1.86 | 1.21 | 0.19 | 0.993 | In 41% |
| 17 | 1.74 to 1.90 | 1.19 | 0.20 | 0.993 | In 42% |
| 18 | 1.80 to 1.95 | 1.23 | 0.23 | 0.992 | In 39% |
| 19 | 1.86 to 2.04 | 1.23 | 0.21 | 0.992 | In 37% |
| 20 | 1.92 to 2.07 | 1.29 | 0.18 | 0.992 | In 38% |
| 21 | 1.95 to 2.11 | 1.32 | 0.17 | 0.991 | In 40% |
| 22 | 2.01 to 2.17 | 1.31 | 0.16 | 0.991 | In 41% |
| 23 | 2.08 to 2.19 | 1.35 | 0.21 | 0.990 | In 39% |
| 24 | 2.12 to 2.23 | 1.37 | 0.21 | 0.990 | In 41% |
| 25 | 2.17 to 2.29 | 1.45 | 0.29 | 0.990 | In 37% |
| 26 | 2.20 to 2.34 | 1.50 | 0.23 | 0.989 | In 36% |
| 27 | 2.23 to 2.35 | 1.49 | 0.25 | 0.989 | In 35% |
| 28 | 2.26 to 2.41 | 1.61 | 0.25 | 0.988 | In 33% |
| 29 | 2.33 to 2.44 | 1.64 | 0.26 | 0.988 | In 33% |
| 30 | 2.35 to 2.50 | 1.79 | 0.33 | 0.988 | In 33% |
| 31 | 2.38 to 2.54 | 1.70 | 0.28 | 0.987 | In 32% |
| 32 | 2.42 to 2.57 | 1.67 | 0.26 | 0.987 | In 32% |
| 33 | 2.45 to 2.59 | 1.70 | 0.25 | 0.986 | In 30% |
| 34 | 2.51 to 2.65 | 1.69 | 0.31 | 0.986 | In 28% |
| 35 | 2.55 to 2.69 | 1.68 | 0.25 | 0.985 | In 29% |
| 36 | 2.60 to 2.72 | 1.68 | 0.23 | 0.985 | In 29% |
| 37 | 2.63 to 2.76 | 1.67 | 0.21 | 0.985 | In 29% |
| 38 | 2.66 to 2.79 | 1.62 | 0.22 | 0.984 | In 29% |
| 39 | 2.70 to 2.83 | 1.57 | 0.25 | 0.984 | In 29% |
| 40 | 2.73 to 2.87 | 1.46 | 0.20 | 0.983 | In 28% |
| 41 | 2.77 to 2.90 | 1.51 | 0.15 | 0.983 | In 28% |
| 42 | 2.78 to 2.96 | 1.51 | 0.15 | 0.983 | In 29% |
| 43 | 2.82 to 2.99 | 1.52 | 0.18 | 0.982 | Na 28% |
| 44 | 2.87 to 3.02 | 1.56 | 0.18 | 0.982 | Na 27% |
| 45 | 2.90 to 3.06 | 1.49 | 0.16 | 0.981 | Na 27% |
| 46 | 2.93 to 3.10 | 1.47 | 0.17 | 0.981 | Na 26% |
| 47 | 2.96 to 3.13 | 1.50 | 0.13 | 0.980 | Cu 26% |
| 48 | 3.01 to 3.17 | 1.50 | 0.12 | 0.980 | Na 28% |
| 49 | 3.03 to 3.21 | 1.49 | 0.12 | 0.979 | Na 30% |
| 50 | 3.07 to 3.23 | 1.44 | 0.13 | 0.979 | In 26% |
| 51 | 3.12 to 3.25 | 1.41 | 0.14 | 0.978 | In 26% |
| 52 | 3.16 to 3.31 | 1.48 | 0.12 | 0.978 | Na 26% |
| 53 | 3.21 to 3.34 | 1.44 | 0.12 | 0.977 | Cu 27% |
| 54 | 3.26 to 3.38 | 1.47 | 0.10 | 0.977 | Cu 30% |
| 55 | 3.30 to 3.41 | 1.45 | 0.15 | 0.976 | Na 26% |
| 56 | 3.32 to 3.45 | 1.50 | 0.14 | 0.976 | Na 30% |
| 57 | 3.36 to 3.49 | 1.54 | 0.12 | 0.975 | Na 30% |
| 58 | 3.43 to 3.51 | 1.51 | 0.13 | 0.975 | Na 29% |
| 59 | 3.47 to 3.56 | 1.54 | 0.12 | 0.974 | Na 29% |
| 60 | 3.50 to 3.58 | 1.59 | 0.15 | 0.974 | Na 32% |
| 61 | 3.54 to 3.62 | 1.51 | 0.13 | 0.973 | Na 27% |
| 62 | 3.57 to 3.65 | 1.52 | 0.13 | 0.973 | Na 32% |
| 63 | 3.61 to 3.69 | 1.48 | 0.11 | 0.972 | Cu 27% |
| 64 | 3.65 to 3.74 | 1.48 | 0.11 | 0.971 | Na 28% |
| 65 | 3.69 to 3.76 | 1.42 | 0.14 | 0.971 | Na 29% |
| 66 | 3.73 to 3.80 | 1.43 | 0.14 | 0.970 | Cu 30% |
| 67 | 3.75 to 3.85 | 1.46 | 0.16 | 0.970 | Na 27% |
| 68 | 3.80 to 3.88 | 1.39 | 0.13 | 0.969 | Cu 29% |
| 69 | 3.84 to 3.92 | 1.43 | 0.12 | 0.969 | Cu 28% |
| 70 | 3.88 to 3.96 | 1.41 | 0.15 | 0.968 | Cu 32% |
| 71 | 3.92 to 4.00 | 1.48 | 0.12 | 0.967 | Cu 29% |
| 72 | 3.96 to 4.04 | 1.45 | 0.13 | 0.967 | Cu 30% |
| 73 | 3.99 to 4.08 | 1.39 | 0.14 | 0.966 | Cu 31% |
| 74 | 4.04 to 4.13 | 1.40 | 0.13 | 0.965 | Cu 29% |
| 75 | 4.08 to 4.17 | 1.45 | 0.14 | 0.964 | Cu 29% |
| 76 | 4.12 to 4.24 | 1.44 | 0.13 | 0.964 | Cu 29% |
| 77 | 4.16 to 4.27 | 1.41 | 0.11 | 0.963 | Cu 29% |
| 78 | 4.21 to 4.31 | 1.37 | 0.09 | 0.962 | Cu 31% |
| 79 | 4.25 to 4.34 | 1.38 | 0.10 | 0.962 | Cu 31% |
| 80 | 4.26 to 4.37 | 1.38 | 0.11 | 0.961 | Cu 33% |
| 81 | 4.33 to 4.41 | 1.41 | 0.12 | 0.960 | Cu 30% |
| 82 | 4.36 to 4.45 | 1.40 | 0.12 | 0.960 | Cu 31% |
| 83 | 4.40 to 4.48 | 1.42 | 0.13 | 0.959 | Na 27% |
| 84 | 4.43 to 4.53 | 1.45 | 0.11 | 0.958 | Na 30% |
| 85 | 4.48 to 4.57 | 1.49 | 0.14 | 0.958 | Na 32% |
| 86 | 4.51 to 4.60 | 1.50 | 0.13 | 0.957 | Na 33% |
| 87 | 4.56 to 4.65 | 1.49 | 0.11 | 0.956 | Na 31% |
| 88 | 4.58 to 4.67 | 1.47 | 0.11 | 0.956 | Na 31% |
| 89 | 4.63 to 4.70 | 1.44 | 0.11 | 0.955 | Na 29% |
| 90 | 4.66 to 4.74 | 1.41 | 0.11 | 0.954 | Na 27% |
| 91 | 4.70 to 4.77 | 1.42 | 0.13 | 0.954 | Na 27% |
| 92 | 4.72 to 4.80 | 1.43 | 0.09 | 0.953 | Cu 26% |
| 93 | 4.76 to 4.86 | 1.41 | 0.09 | 0.952 | Cu 27% |
| 94 | 4.80 to 4.92 | 1.38 | 0.11 | 0.951 | Cu 28% |
| 95 | 4.83 to 4.97 | 1.41 | 0.10 | 0.950 | Cu 29% |
| 96 | 4.91 to 4.99 | 1.40 | 0.09 | 0.949 | Cu 33% |
| 97 | 4.94 to 5.02 | 1.43 | 0.11 | 0.949 | Cu 31% |
| 98 | 4.97 to 5.07 | 1.51 | 0.17 | 0.948 | Cu 28% |
| 99 | 5.03 to 5.12 | 1.55 | 0.19 | 0.947 | Na 28% |
| 100 | 5.09 to 5.16 | 1.55 | 0.12 | 0.946 | Na 31% |
| 101 | 5.13 to 5.20 | 1.48 | 0.13 | 0.945 | Cu 25% |
| 102 | 5.16 to 5.24 | 1.48 | 0.12 | 0.944 | Cu 26% |
| 103 | 5.20 to 5.28 | 1.55 | 0.15 | 0.943 | Cu 24% |
| 104 | 5.25 to 5.33 | 1.57 | 0.12 | 0.942 | Cu 25% |
| 105 | 5.29 to 5.38 | 1.61 | 0.18 | 0.942 | Cu 29% |
| 106 | 5.33 to 5.41 | 1.63 | 0.22 | 0.941 | Cu 34% |
| 107 | 5.39 to 5.50 | 1.57 | 0.12 | 0.939 | Cu 29% |
| 108 | 5.44 to 5.54 | 1.57 | 0.14 | 0.938 | Cu 31% |
| 109 | 5.47 to 5.63 | 1.50 | 0.19 | 0.937 | Cu 29% |
| 110 | 5.52 to 5.68 | 1.42 | 0.15 | 0.935 | Cu 32% |
| 111 | 5.61 to 5.76 | 1.45 | 0.12 | 0.934 | C 24% |
| 112 | 5.69 to 5.78 | 1.41 | 0.18 | 0.932 | Cu 26% |
| 113 | 5.75 to 5.87 | 1.41 | 0.17 | 0.931 | C 24% |
| 114 | 5.84 to 5.94 | 1.31 | 0.16 | 0.929 | Cu 33% |
| 115 | 5.87 to 5.97 | 1.27 | 0.12 | 0.928 | Cu 30% |
| 116 | 5.92 to 6.03 | 1.23 | 0.14 | 0.927 | Cu 34% |
| 117 | 5.99 to 6.09 | 1.31 | 0.18 | 0.926 | Cu 30% |
| 118 | 6.04 to 6.15 | 1.33 | 0.16 | 0.925 | Cu 31% |
| 119 | 6.09 to 6.19 | 1.25 | 0.17 | 0.923 | Cu 36% |
| 120 | 6.13 to 6.27 | 1.35 | 0.14 | 0.922 | Cu 32% |
| 121 | 6.19 to 6.34 | 1.38 | 0.14 | 0.920 | Cu 44% |
| 122 | 6.25 to 6.43 | 1.48 | 0.12 | 0.919 | C 33% |
| 123 | 6.34 to 6.49 | 1.46 | 0.09 | 0.917 | C 28% |
| 124 | 6.41 to 6.54 | 1.43 | 0.08 | 0.915 | C 30% |
| 125 | 6.47 to 6.59 | 1.43 | 0.09 | 0.914 | C 29% |
| 126 | 6.52 to 6.62 | 1.44 | 0.07 | 0.913 | Cu 26% |
| 127 | 6.59 to 6.74 | 1.41 | 0.06 | 0.910 | C 32% |
| 128 | 6.62 to 6.78 | 1.37 | 0.11 | 0.909 | Cu 38% |
| 129 | 6.75 to 6.92 | 1.45 | 0.15 | 0.906 | C 51% |
| 130 | 6.86 to 7.02 | 1.32 | 0.10 | 0.904 | Cu 44% |
| 131 | 6.93 to 7.10 | 1.43 | 0.12 | 0.902 | C 49% |
| 132 | 7.00 to 7.17 | 1.35 | 0.08 | 0.899 | Cu 37% |
| 133 | 7.04 to 7.22 | 1.34 | 0.07 | 0.898 | C 35% |
| 134 | 7.11 to 7.27 | 1.33 | 0.06 | 0.896 | C 38% |
| 135 | 7.23 to 7.33 | 1.32 | 0.07 | 0.894 | Cu 41% |
| 136 | 7.29 to 7.44 | 1.34 | 0.04 | 0.892 | C 54% |
| 137 | 7.41 to 7.49 | 1.44 | 0.04 | 0.889 | C 42% |
| 138 | 7.44 to 7.61 | 1.41 | 0.08 | 0.888 | C 55% |
| 139 | 7.56 to 7.73 | 1.24 | 0.14 | 0.884 | C 48% |
| 140 | 7.70 to 7.83 | 1.29 | 0.09 | 0.881 | Cu 36% |
| 141 | 7.83 to 8.01 | 1.26 | 0.06 | 0.876 | C 75% |
| 142 | 7.97 to 8.13 | 1.21 | 0.09 | 0.872 | C 77% |
| 143 | 8.08 to 8.23 | 1.25 | 0.04 | 0.869 | C 45% |
| 144 | 8.16 to 8.30 | 1.26 | 0.07 | 0.867 | C 50% |
| 145 | 8.26 to 8.38 | 1.28 | 0.11 | 0.865 | C 62% |
| 146 | 8.41 to 8.60 | 1.33 | 0.07 | 0.859 | C 74% |
| 147 | 8.53 to 8.69 | 1.33 | 0.06 | 0.856 | C 75% |
| 148 | 8.69 to 8.85 | 1.26 | 0.08 | 0.852 | C 79% |
| 149 | 8.86 to 8.94 | 1.26 | 0.07 | 0.847 | C 83% |
| 150 | 8.95 to 9.10 | 1.27 | 0.14 | 0.843 | C 79% |
| 151 | 9.13 to 9.30 | 1.07 | 0.09 | 0.837 | C 78% |
| 152 | 9.36 to 9.53 | 1.21 | 0.07 | 0.829 | C 66% |
| 153 | 9.53 to 9.68 | 1.27 | 0.06 | 0.824 | C 58% |
| 154 | 9.63 to 9.91 | 1.27 | 0.07 | 0.819 | Li 52% |
| 155 | 9.88 to 10.24 | 1.40 | 0.13 | 0.811 | Li 63% |
| 156 | 10.17 to 10.33 | 1.35 | 0.12 | 0.803 | Li 68% |
| 157 | 10.28 to 10.47 | 1.40 | 0.14 | 0.799 | Li 73% |
| 158 | 10.42 to 10.66 | 1.46 | 0.14 | 0.793 | Li 75% |
| 159 | 10.66 to 10.79 | 1.36 | 0.13 | 0.787 | Li 79% |
| 160 | 10.83 to 11.08 | 1.35 | 0.09 | 0.780 | Li 79% |
| 161 | 11.08 to 11.26 | 1.36 | 0.12 | 0.771 | Li 83% |
| 162 | 11.24 to 11.45 | 1.37 | 0.09 | 0.766 | Li 85% |
| 163 | 11.40 to 11.59 | 1.34 | 0.05 | 0.760 | Li 85% |
| 164 | 11.47 to 11.81 | 1.28 | 0.05 | 0.752 | Li 77% |
| 165 | 11.92 to 12.04 | 1.28 | 0.07 | 0.743 | Li 83% |
| 166 | 12.10 to 12.29 | 1.27 | 0.10 | 0.735 | Li 84% |
| 167 | 12.38 to 12.54 | 1.30 | 0.06 | 0.726 | Li 84% |
| 168 | 12.60 to 12.81 | 1.39 | 0.06 | 0.718 | Li 83% |
| 169 | 12.76 to 13.05 | 1.41 | 0.07 | 0.709 | Li 84% |
| 170 | 13.10 to 13.43 | 1.31 | 0.11 | 0.698 | Li 83% |
| 171 | 13.40 to 13.63 | 1.42 | 0.13 | 0.688 | Li 81% |
| 172 | 13.83 to 14.08 | 1.20 | 0.02 | 0.671 | Li 84% |
| 173 | 14.76 to 14.84 | 1.39 | 0.01 | 0.640 | Li 83% |
| 174 | 14.95 to 15.07 | 1.38 | 0.01 | 0.632 | Li 83% |
| 175 | 55.81 to 55.82 | 0.11 | 0.00 | 0.011 | C 100% |
| 176 | 56.05 to 56.05 | 0.14 | 0.00 | 0.010 | C 100% |
| 177 | 56.30 to 56.31 | 0.12 | 0.00 | 0.010 | C 100% |
| 178 | 56.38 to 56.39 | 0.13 | 0.00 | 0.010 | C 100% |
| 179 | 56.46 to 56.47 | 0.11 | 0.00 | 0.010 | C 100% |
| 180 | 56.53 to 56.54 | 0.14 | 0.00 | 0.010 | C 100% |

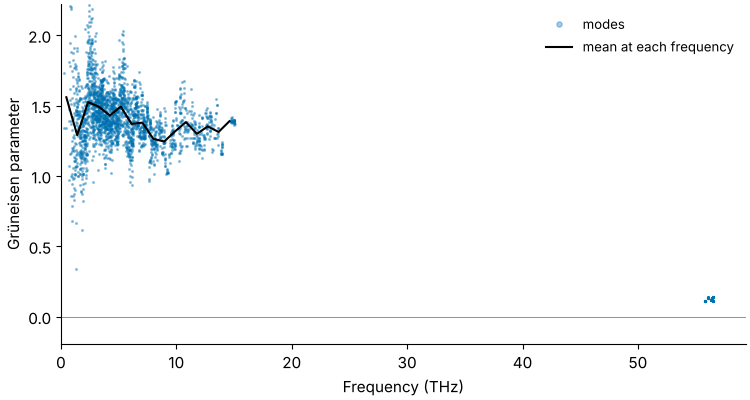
The volume Grüneisen parameters of 2,500 modes of F1 picked at random from the mesh, of which 11 lie outside the plot. A positive one softens as the crystal swells. Modes with a negative one hold 0.0% of the heat capacity at 300 K.

#### Expansion to first order

Warming at a fixed cell builds up a thermal pressure, positive in compression, whose slope with temperature is Σ c·γᵢ/V over the modes, where c is a mode's heat capacity. Letting the cell yield turns that into α = S·Σ c·γ/V. At 300 K, Cv = 2.6856 k per atom and V = 16.911 Å³ per atom, so Cv/V = 2.1925 MPa/K.

| Direction | γ, weighted by heat capacity | Thermal pressure's slope (MPa/K) | α (10⁻⁶/K) |
| --- | --- | --- | --- |
| xx | 1.463 | 3.208 | 19.75 |
| yy | 1.516 | 3.325 | 27.46 |
| zz | 1.276 | 2.797 | 23.52 |
| yz | 0.000 | 0.000 | −0.64 |
| xz | −0.014 | −0.031 | −0.63 |
| xy | 0.004 | 0.008 | −0.28 |

The first three add up to a volume coefficient of 70.7×10⁻⁶/K, and the shears are engineering strains. The tensor's principal values are 19.7, 23.5, 27.5×10⁻⁶/K. Zero-point motion alone swells the static cell by 1.00% in volume. The heat capacity at constant pressure adds T·V·α·C·α, which is 0.0810 k per atom at 300 K.

| T (K) | γ = αBV/Cv | α along a (10⁻⁶/K) | along b | along c | α volume | Volume over the static one (%) | Cp (J/(K mol of atoms)) |
| --- | --- | --- | --- | --- | --- | --- | --- |
| 30 | 1.370 | 2.21 | 8.46 | 1.24 | 10.89 | 1.015 | 3.515 |
| 40 | 1.391 | 4.28 | 11.26 | 3.03 | 17.65 | 1.029 | 5.615 |
| 50 | 1.401 | 6.35 | 13.62 | 5.01 | 24.22 | 1.050 | 7.653 |
| 75 | 1.407 | 10.61 | 18.02 | 9.64 | 37.82 | 1.129 | 11.924 |
| 100 | 1.407 | 13.51 | 20.90 | 13.30 | 47.45 | 1.236 | 15.009 |
| 125 | 1.405 | 15.44 | 22.83 | 16.08 | 54.22 | 1.363 | 17.218 |
| 150 | 1.404 | 16.76 | 24.15 | 18.17 | 59.04 | 1.505 | 18.823 |
| 200 | 1.402 | 18.36 | 25.77 | 20.94 | 65.15 | 1.817 | 20.917 |
| 250 | 1.401 | 19.23 | 26.65 | 22.57 | 68.62 | 2.153 | 22.175 |
| 300 | 1.400 | 19.75 | 27.18 | 23.59 | 70.73 | 2.501 | 23.003 |
| 350 | 1.398 | 20.08 | 27.51 | 24.26 | 72.10 | 2.859 | 23.597 |
| 400 | 1.397 | 20.31 | 27.74 | 24.72 | 73.04 | 3.222 | 24.057 |
| 450 | 1.395 | 20.46 | 27.90 | 25.05 | 73.71 | 3.589 | 24.436 |
| 500 | 1.393 | 20.58 | 28.01 | 25.30 | 74.20 | 3.958 | 24.764 |
| 600 | 1.389 | 20.74 | 28.17 | 25.63 | 74.86 | 4.704 | 25.322 |
| 700 | 1.384 | 20.84 | 28.27 | 25.84 | 75.28 | 5.455 | 25.800 |

Under 30 K the mesh is too coarse for the few modes that count. By 800 K the strain from warming has passed 1.7% in the mean or 3% in one direction, and a theory of first order gives no value.

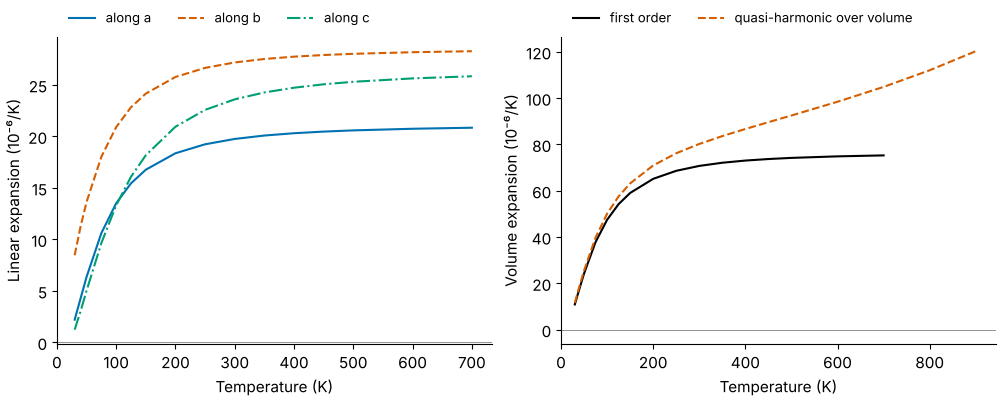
The coefficients of thermal expansion of F1, along the conventional cell's axes to first order (left) and of its volume (right). The first-order curves end before the strain from warming passes 1.7% in the mean or 3% in one direction. The quasi-harmonic curve ends where its least free energy leaves the volumes in the fit, or at 1,000 K.

#### The quasi-harmonic approximation over volume

At each of these volumes the cell's shape and the atoms were relaxed in the static potential, and the phonons were calculated again. Energies are in meV per atom, the static one being measured from the static minimum.

| Change (%) | Volume (Å³/atom) | Static energy | Static pressure (GPa) | Lowest mode (THz) | Mean (THz) | Phonons' free energy at 0 K | 300 K | 600 K | 900 K | In the fit |
| --- | --- | --- | --- | --- | --- | --- | --- | --- | --- | --- |
| −3.5 | 16.319 | 2.99 | 1.672 | 0.23 | 7.311 | 45.35 | −7.29 | −135.27 | −301.67 | yes |
| −2.0 | 16.573 | 0.95 | 0.917 | 0.23 | 7.195 | 44.63 | −8.98 | −138.42 | −306.32 | yes |
| −1.0 | 16.742 | 0.23 | 0.446 | 0.22 | 7.119 | 44.16 | −10.11 | −140.55 | −309.47 | yes |
| 0.0 | 16.911 | 0.00 | 0.000 | 0.22 | 7.045 | 43.70 | −11.25 | −142.69 | −312.64 | yes |
| 1.0 | 17.080 | 0.22 | −0.422 | 0.22 | 6.971 | 43.25 | −12.40 | −144.85 | −315.84 | yes |
| 2.0 | 17.249 | 0.88 | −0.821 | 0.22 | 6.900 | 42.80 | −13.55 | −147.01 | −319.04 | yes |
| 3.5 | 17.503 | 2.63 | −1.379 | 0.22 | 6.796 | 42.16 | −15.24 | −150.22 | −323.80 | yes |
| 5.0 | 17.757 | 5.23 | −1.894 | 0.21 | 6.695 | 41.54 | −16.90 | −153.37 | −328.47 | yes |
| 7.0 | 18.095 | 9.89 | −2.515 | 0.21 | 6.567 | 40.74 | −19.12 | −157.59 | −334.75 | yes |
| 9.5 | 18.518 | 17.44 | −3.185 | 0.20 | 6.412 | 39.78 | −22.03 | −163.17 | −343.03 | yes |

The static energy is fitted by a third-order Birch–Murnaghan curve, which gives the calculated pressures within 0.02 GPa, and the phonons' free energy by a parabola, which misses it at 300 K by at most 0.054 meV per atom. Their sum F is least at the equilibrium volume. There B = V·∂²F/∂V², α = (∂s/∂V)/B with s the entropy, and Cp = Cv + T·V·B·α².

| T (K) | Volume (Å³/atom) | B (GPa) | α volume (10⁻⁶/K) | The same to first order | Cp (J/(K mol of atoms)) |
| --- | --- | --- | --- | --- | --- |
| 0 | 17.0806 | 42.3 | 0.0 | 0.0 | 0.000 |
| 50 | 17.0888 | 42.1 | 25.5 | 24.2 | 7.799 |
| 75 | 17.1031 | 41.8 | 39.8 | 37.8 | 12.096 |
| 100 | 17.1223 | 41.5 | 50.1 | 47.5 | 15.188 |
| 125 | 17.1454 | 41.2 | 57.6 | 54.2 | 17.397 |
| 150 | 17.1718 | 40.8 | 63.2 | 59.0 | 19.002 |
| 200 | 17.2295 | 40.0 | 70.9 | 65.1 | 21.097 |
| 250 | 17.2933 | 39.2 | 76.2 | 68.6 | 22.366 |
| 300 | 17.3609 | 38.4 | 80.2 | 70.7 | 23.216 |
| 350 | 17.4323 | 37.6 | 83.6 | 72.1 | 23.846 |
| 400 | 17.5065 | 36.7 | 86.7 | 73.0 | 24.355 |
| 450 | 17.5840 | 35.9 | 89.6 | 73.7 | 24.797 |
| 500 | 17.6642 | 35.0 | 92.5 | 74.2 | 25.202 |
| 600 | 17.8335 | 33.3 | 98.4 | 74.9 | 25.962 |
| 700 | 18.0155 | 31.5 | 104.9 | 75.3 | 26.715 |
| 800 | 18.2122 | 29.7 | 112.1 | none | 27.506 |
| 900 | 18.4244 | 27.8 | 120.3 | none | 28.372 |

By 1000 K the least free energy has left the volumes in the fit, and no value is given.

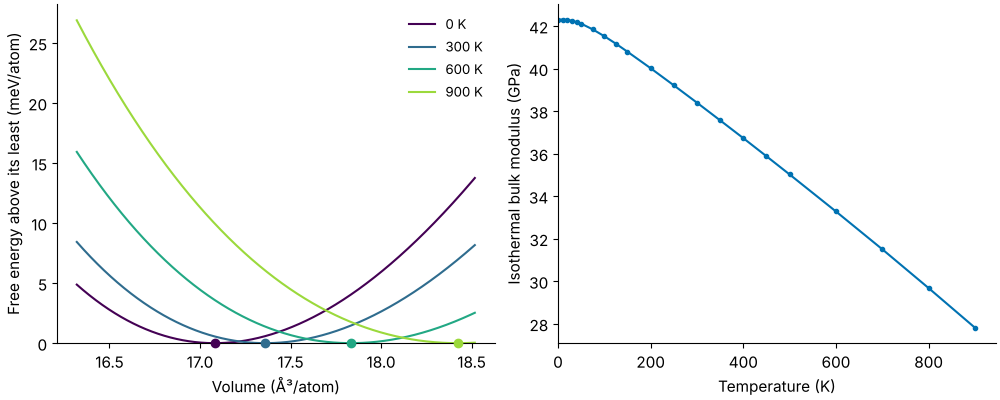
The fitted quasi-harmonic free energy of F1 against volume, each curve measured from its own lowest value, with a dot on each minimum that lies inside the range (left). The bulk modulus is the curvature at the minimum (right).

#### Error bars

The first-order calculation was repeated with a supercell of 1020 atoms, a mesh of 8×6×2 and strains of ±1.0%. Its lowest mode is 0.35 THz. At 300 K the two runs give the following.

| Run | α along a (10⁻⁶/K) | along b | along c | α volume | γ = αBV/Cv | Static B (GPa) | Cp (J/(K mol of atoms)) | Entropy (J/(K mol of atoms)) |
| --- | --- | --- | --- | --- | --- | --- | --- | --- |
| Main | 19.75 | 27.18 | 23.59 | 70.73 | 1.40 | 43.38 | 23.00 | 33.40 |
| Repeated | 19.98 | 24.16 | 24.05 | 69.84 | 1.38 | 43.40 | 22.99 | 33.40 |

The fit over volume was repeated without an outer volume.

| Fit | B (GPa) | α volume (10⁻⁶/K) |
| --- | --- | --- |
| All volumes | 38.39 | 80.21 |
| Without the smallest | 38.43 | 80.16 |
| Without the largest | 38.76 | 79.05 |

| Value | Source | Arithmetic | Change |
| --- | --- | --- | --- |
| Volume expansion, first order (10⁻⁶/K) | supercell, mesh and strain | 69.84 − 70.73 | −0.89 |
| Volume expansion, first order (10⁻⁶/K) | the two theories | 80.21 − 70.73 | 9.48 |
| Volume expansion, quasi-harmonic over volume (10⁻⁶/K) | the two theories | 70.73 − 80.21 | −9.48 |
| Volume expansion, quasi-harmonic over volume (10⁻⁶/K) | the fit's range | 79.05 − 80.21 | −1.16 |
| Grüneisen parameter, αBV/Cv | supercell, mesh and strain | 1.38 − 1.40 | −0.02 |
| Grüneisen parameter, αBV/Cv | the two theories | 9.48 × 0.0198, which is BV/Cv in 10⁶ K | 0.19 |
| Cp (J/(K mol of atoms)) | supercell, mesh and strain | 22.99 − 23.00 | −0.01 |
| Cp (J/(K mol of atoms)) | the expansion's bar | 2 × 9.52/70.73 × 0.67, which is Cp − Cv | 0.18 |
| Vibrational entropy (J/(K mol of atoms)) | supercell, mesh and strain | 33.40 − 33.40 | 0.00 |
| Static bulk modulus (GPa) | supercell, mesh and strain | 43.40 − 43.38 | 0.02 |
| Bulk modulus, quasi-harmonic over volume (GPa) | the fit's range | 38.76 − 38.39 | 0.37 |

A value's bar is the root of the sum of the squares of its changes, and at least one in the last place that is printed.

### The polymorph's values

| At 300 K | Value | Error bar | The bar covers |
| --- | --- | --- | --- |
| Volume expansion, first order (10⁻⁶/K) | 70.7 | ±9.5 | supercell, mesh and strain; the two theories |
| Volume expansion, quasi-harmonic over volume (10⁻⁶/K) | 80.2 | ±9.6 | the two theories; the fit's range |
| Grüneisen parameter, αBV/Cv | 1.40 | ±0.19 | supercell, mesh and strain; the two theories |
| Cp (J/(K mol of atoms)) | 23.00 | ±0.18 | supercell, mesh and strain; the expansion's bar |
| Vibrational entropy (J/(K mol of atoms)) | 33.40 | ±0.01 | supercell, mesh and strain |
| Static bulk modulus (GPa) | 43.4 | ±0.1 | supercell, mesh and strain |
| Bulk modulus, quasi-harmonic over volume (GPa) | 38.4 | ±0.4 | the fit's range |
| Cp (J/(g K)) | 0.486 | ±0.004 | supercell, mesh and strain; the expansion's bar |
| Debye temperature of the hot limit, from the mean square frequency (K) | 741 | not calculated | nothing |

The linear expansion of F1 at 300 K, to first order and in 10⁻⁶/K, is:

| Run | Along a | Along b | Along c | Least principal value | Middle | Greatest |
| --- | --- | --- | --- | --- | --- | --- |
| Main | 19.8 | 27.2 | 23.6 | 19.7 | 23.5 | 27.5 |
| Repeated with other settings | 20.0 | 24.2 | 24.0 | 17.3 | 23.9 | 28.6 |

As a test, six supercells were drawn from the harmonic phonons' own distribution of displacements, with zero-point motion. This is the rms force that the harmonic constants miss in them, as a share of the whole, at the first of 100, 300 and 600 K where it passes 40%. The test's supercell is smaller than the phonons', and has harmonic constants of its own. A large share need not shift an element's mean frequency much.

| T (K) | All atoms of F1 | Li | C | Na | Cu | Ga | In |
| --- | --- | --- | --- | --- | --- | --- | --- |
| 100 | 41% | 27% | 42% | 32% | 21% | 20% | 21% |

No bar covers anharmonicity beyond the quasi-harmonic level or the functional's error. Over all directions, the two runs' linear expansions of F1 differ by up to 5.4 × 10⁻⁶/K, or 69% of the range of the main run's principal values, so the anisotropy isn't resolved. In F1 41% of the rms force at 100 K isn't harmonic, so its values at that temperature and above are rough. No separate long-range electric term is added to the phonons, so the splitting of longitudinal from transverse optical modes is missing at Γ and rough near it. Values above room temperature assume that the phase survives. The electrons' heat capacity is left out.

## Inelastic neutron scattering of polymorph F1

The phonons here are calculated in the learned interatomic potential that was used for the structure search.

A neutron that creates a phonon loses that phonon's energy, so the scattering at each momentum transfer Q maps the spectrum. For one mode of angular frequency ω and eigenvector e, the strength is |Σ b·exp(−Q·U·Q/2)·(Q·e)/√m|²·(n + 1)·ħ/(2ω). Σ runs over the primitive cell's N atoms, b is the natural element's coherent scattering length in pymatgen's table, U the atom's mean square displacement, m its mass and n the mode's occupation. The dynamical matrix is taken at Q with the atoms' positions in its phases, so e already holds the phase factor through which the atoms interfere. S(Q, E) is the sum of the strengths in an energy bin, averaged over the directions of Q, and divided by N and by the bin's width. Modes under 0.1 THz are left out.

Polymorph F1's values are those of ordering F1-1 (P1, 60 atoms) alone. It stands for 99% of the weight at 300 K, which is its own and that of any other orderings that weren't calculated and are assigned to it. It is periodic, so disorder among the sites isn't included.

### Polymorph F1

The phonons are the learned potential's, from a supercell of 2520 atoms. In each of 40 shells of Q, 0.25 1/Å thick, 100 vectors were drawn at random. The table gives S(Q, E) in thousandths of fm² per meV and atom, averaged over ranges of Q in 1/Å. Empty rows are skipped. Below the optical modes the scattering comes from few of the vectors, and is the least sure. Warming fills the low modes, but its thermal factor also weakens every one-phonon line, so the warm spectrum can lie under the cold one at high energies.

| Energy (meV) | 20 K, Q 0 to 2 | 20 K, Q 2 to 4 | 20 K, Q 4 to 6 | 20 K, Q 6 to 8 | 20 K, Q 8 to 10 | 300 K, Q 2 to 10 |
| --- | --- | --- | --- | --- | --- | --- |
| 0.0 to 2.6 | 0.7 | 10.5 | 25.1 | 41.0 | 75.3 | 167.5 |
| 2.6 to 5.2 | 2.5 | 45.6 | 107.8 | 194.7 | 291.3 | 435.8 |
| 5.2 to 7.8 | 3.0 | 39.9 | 106.1 | 178.5 | 252.9 | 283.1 |
| 7.8 to 10.3 | 4.1 | 42.8 | 110.8 | 187.1 | 261.4 | 230.8 |
| 10.3 to 12.9 | 4.7 | 43.0 | 112.5 | 187.3 | 260.6 | 192.8 |
| 12.9 to 15.5 | 4.5 | 37.7 | 98.9 | 163.7 | 232.6 | 148.2 |
| 15.5 to 18.1 | 4.3 | 33.1 | 86.0 | 146.4 | 203.6 | 119.1 |
| 18.1 to 20.7 | 4.9 | 30.8 | 83.2 | 140.5 | 197.4 | 105.6 |
| 20.7 to 23.3 | 4.6 | 24.3 | 70.4 | 120.4 | 160.8 | 82.5 |
| 23.3 to 25.9 | 4.3 | 18.7 | 55.1 | 96.4 | 132.2 | 63.1 |
| 25.9 to 28.5 | 3.7 | 16.8 | 50.0 | 84.0 | 115.3 | 53.5 |
| 28.5 to 31.0 | 4.4 | 17.6 | 53.3 | 92.9 | 122.6 | 55.6 |
| 31.0 to 33.6 | 2.7 | 12.0 | 33.6 | 57.6 | 78.7 | 32.6 |
| 33.6 to 36.2 | 3.0 | 15.4 | 40.6 | 68.2 | 90.7 | 38.0 |
| 36.2 to 38.8 | 1.6 | 9.8 | 27.1 | 44.8 | 57.9 | 24.7 |
| 38.8 to 41.4 | 1.2 | 7.0 | 18.6 | 30.7 | 40.9 | 17.0 |
| 41.4 to 44.0 | 0.5 | 4.2 | 10.6 | 17.6 | 23.6 | 9.3 |
| 44.0 to 46.6 | 0.4 | 2.8 | 7.3 | 12.2 | 15.9 | 6.2 |
| 46.6 to 49.2 | 0.3 | 2.5 | 5.9 | 10.0 | 12.5 | 4.9 |
| 49.2 to 51.7 | 0.3 | 2.0 | 4.9 | 8.6 | 10.8 | 4.1 |
| 51.7 to 54.3 | 0.2 | 1.9 | 4.0 | 7.2 | 9.0 | 3.4 |
| 54.3 to 56.9 | 0.1 | 1.4 | 3.3 | 5.3 | 6.7 | 2.6 |
| 56.9 to 59.5 | 0.1 | 0.7 | 1.7 | 2.8 | 3.5 | 1.3 |
| 59.5 to 62.1 | 0.1 | 1.0 | 2.4 | 4.3 | 5.6 | 2.1 |
| 62.1 to 64.7 | 0.0 | 0.2 | 0.7 | 1.3 | 1.4 | 0.6 |
| 230.2 to 232.8 | 0.2 | 1.8 | 2.6 | 5.0 | 9.0 | 2.6 |
| 232.8 to 235.4 | 0.3 | 4.0 | 5.2 | 10.2 | 17.2 | 5.0 |

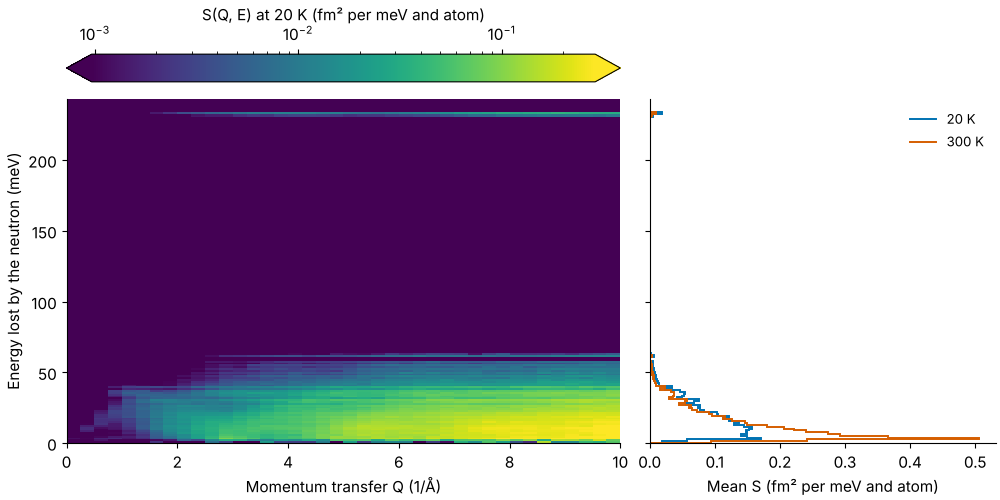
The coherent one-phonon scattering by a powder of F1 at 20 K (left, on a logarithmic scale), and its mean over Q from 2 to 10 1/Å at two temperatures (right). The speckle comes from sampling 100 vectors in each shell of Q.

These are the peaks of the mean spectrum at 20 K. A peak is a bin, 1.29 meV wide, that stands over three combined standard errors above the dip between it and any higher one. The search starts after the first bin that lies wholly above 0.1 THz, and at most the ten highest are listed.

| Energy (meV) | THz | S (fm² per meV and atom) | Standard error of S over ten batches of directions |
| --- | --- | --- | --- |
| 3.2 | 0.78 | 0.1705 | ±0.0024 |
| 11.0 | 2.66 | 0.1565 | ±0.0011 |
| 14.9 | 3.60 | 0.1370 | ±0.0013 |
| 18.8 | 4.53 | 0.1215 | ±0.0007 |
| 30.4 | 7.35 | 0.0756 | ±0.0008 |
| 35.6 | 8.60 | 0.0544 | ±0.0006 |
| 39.4 | 9.54 | 0.0343 | ±0.0005 |
| 47.2 | 11.42 | 0.0098 | ±0.0002 |
| 49.8 | 12.04 | 0.0077 | ±0.0001 |
| 233.5 | 56.45 | 0.0183 | ±0.0003 |

### Limits

As a test, six supercells were drawn from the harmonic phonons' own distribution of displacements, with zero-point motion. This is the rms force that the harmonic constants miss in them, as a share of the whole, at the first of 100, 300 and 600 K where it passes 40%. The test's supercell is smaller than the phonons', and has harmonic constants of its own. A large share need not shift an element's mean frequency much.

| T (K) | All atoms of F1 | Li | C | Na | Cu | Ga | In |
| --- | --- | --- | --- | --- | --- | --- | --- |
| 100 | 41% | 27% | 42% | 32% | 21% | 20% | 21% |

The bars cover the sampling alone. Incoherent scattering, absorption, scattering by several phonons and the modes' widths are left out, as is which Q and E an instrument can reach. In F1 41% of the rms force at 100 K isn't harmonic, so its values at that temperature and above are rough. No separate long-range electric term is added to the phonons, so the splitting of longitudinal from transverse optical modes is missing at Γ and rough near it. Neutrons are strongly absorbed by natural In, and that absorption is left out.

## Powder patterns and thermal motion of polymorph F1

DFT here is VASP in r²SCAN+rVV10.

The phonons here are calculated in the learned interatomic potential that was used for the structure search.

A powder pattern is how a laboratory would recognise the phase. The lines' places follow from the cell by Bragg's law, λ = 2d sin θ, and their strengths from the structure factor F = Σ f·exp(−2π² g·U·g)·exp(2πi g·r), summed over the atoms. Here g is the reciprocal vector of length 1/d, r an atom's place, U its tensor of mean square displacements, and f its scattering strength. For X-rays f starts at the atomic number and falls with sin θ/λ, and for neutrons it's a fixed length, which doesn't grow with the atomic number. Both come from standard tables for neutral, natural atoms. The wavelength is set to λ = 1.5406 Å (copper Kα₁) throughout.

Polymorph F1's values are those of ordering F1-1 (P1, 60 atoms) alone. It stands for 99% of the weight at 300 K, which is its own and that of any other orderings that weren't calculated and are assigned to it. It is periodic, so disorder among the sites isn't included.

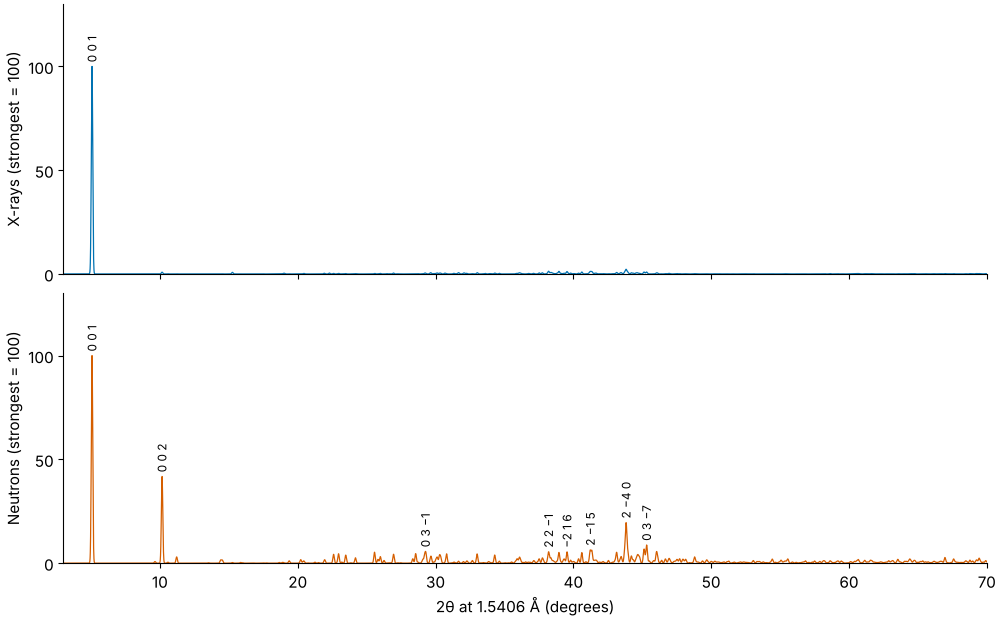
The calculated powder pattern of F1, for X-rays (top) and neutrons (bottom). Lines are given a full width of 0.12°, and some strong peaks are labelled, in the conventional cell of F1, by the reflection that adds the most at their top.

### Polymorph F1

DFT's static cell, in P1, has a = 6.310, b = 9.313 and c = 17.462 Å, with α = 92.2°, β = 98.0° and γ = 102.2°. The thermal strain comes from the learned potential's phonons in twelve strained cells. To first order it is the elastic compliance times Σ E·γ/V, where E is a mode's energy with its zero-point part, γ its Grüneisen tensor and V the volume. At 300 K that gives 0.69%, 0.90% and 0.90% along a, b and c. The cell then has a = 6.353, b = 9.398 and c = 17.619 Å, with α = 92.3°, β = 98.0° and γ = 102.1°, which is 2.5% larger in volume. The fractional coordinates are left as DFT's.

#### Thermal motion

An atom of mass m has U = Σ E·e·e*/(m·ω²), averaged over the mesh's wave vectors and summed over the branches, where E is a mode's energy with its zero-point part and e the atom's part of its eigenvector. These come from the learned potential's harmonic phonons, on a mesh of 10×8×4. A finite mesh misses a little of the longest waves' motion. At 300 K the distinct sites have the following, in Å², with B = 8π²U for the mean.

| Element and Wyckoff letter | x | y | z | Least U | Middle | Greatest | Mean U | B |
| --- | --- | --- | --- | --- | --- | --- | --- | --- |
| Li a | 0.6545 | 0.3419 | 0.3882 | 0.0152 | 0.0178 | 0.0273 | 0.0201 | 1.59 |
| Li a | 0.1196 | 0.9798 | 0.1813 | 0.0131 | 0.0329 | 0.0423 | 0.0294 | 2.32 |
| Li a | 0.5748 | 0.8543 | 0.1737 | 0.0144 | 0.0318 | 0.0588 | 0.0350 | 2.76 |
| Li a | 0.4552 | 0.0055 | 0.3813 | 0.0167 | 0.0187 | 0.0221 | 0.0192 | 1.51 |
| Li a | 0.1791 | 0.3783 | 0.3933 | 0.0169 | 0.0197 | 0.0285 | 0.0217 | 1.71 |
| Li a | 0.2874 | 0.6983 | 0.3959 | 0.0166 | 0.0169 | 0.0306 | 0.0214 | 1.69 |
| Li a | 0.8235 | 0.6373 | 0.2195 | 0.0179 | 0.0206 | 0.0352 | 0.0246 | 1.94 |
| Li a | 0.7891 | 0.6476 | 0.3792 | 0.0172 | 0.0192 | 0.0252 | 0.0206 | 1.62 |
| Li a | 0.3113 | 0.6533 | 0.2506 | 0.0138 | 0.0160 | 0.0400 | 0.0233 | 1.84 |
| C a | 0.4026 | 0.5450 | 0.4777 | 0.0132 | 0.0219 | 0.0427 | 0.0259 | 2.05 |
| C a | 0.5757 | 0.5232 | 0.4561 | 0.0134 | 0.0257 | 0.0495 | 0.0296 | 2.33 |
| C a | 0.2514 | 0.1111 | 0.2824 | 0.0112 | 0.0159 | 0.0204 | 0.0158 | 1.25 |
| C a | 0.3236 | 0.2101 | 0.3361 | 0.0113 | 0.0181 | 0.0215 | 0.0170 | 1.34 |
| C a | 0.7564 | 0.1468 | 0.4524 | 0.0159 | 0.0199 | 0.0243 | 0.0200 | 1.58 |
| C a | 0.9335 | 0.2407 | 0.4563 | 0.0157 | 0.0190 | 0.0303 | 0.0217 | 1.71 |
| C a | 0.6670 | 0.7784 | 0.2833 | 0.0126 | 0.0146 | 0.0193 | 0.0155 | 1.22 |
| C a | 0.5584 | 0.8142 | 0.3330 | 0.0133 | 0.0163 | 0.0246 | 0.0180 | 1.43 |
| C a | 0.2237 | 0.9024 | 0.4570 | 0.0137 | 0.0167 | 0.0269 | 0.0191 | 1.51 |
| C a | 0.0554 | 0.8023 | 0.4556 | 0.0147 | 0.0170 | 0.0221 | 0.0179 | 1.42 |
| C a | 0.0515 | 0.5425 | 0.3084 | 0.0115 | 0.0151 | 0.0181 | 0.0149 | 1.17 |
| C a | 0.8746 | 0.4519 | 0.3109 | 0.0112 | 0.0173 | 0.0195 | 0.0160 | 1.27 |
| Na a | 0.5304 | 0.5400 | 0.6196 | 0.0228 | 0.0274 | 0.0453 | 0.0319 | 2.52 |
| Na a | 0.6816 | 0.8543 | 0.4918 | 0.0172 | 0.0344 | 0.0478 | 0.0331 | 2.62 |
| Na a | 0.0837 | 0.3185 | 0.2202 | 0.0152 | 0.0206 | 0.0260 | 0.0206 | 1.63 |
| Na a | 0.5640 | 0.2547 | 0.2215 | 0.0133 | 0.0256 | 0.0372 | 0.0253 | 2.00 |
| Na a | 0.0046 | 0.5335 | 0.5067 | 0.0197 | 0.0216 | 0.0279 | 0.0231 | 1.82 |
| Na a | 0.9134 | 0.2110 | 0.6052 | 0.0227 | 0.0336 | 0.0443 | 0.0335 | 2.65 |
| Na a | 0.3537 | 0.1885 | 0.4897 | 0.0154 | 0.0315 | 0.0418 | 0.0296 | 2.34 |
| Na a | 0.9489 | 0.0046 | 0.3595 | 0.0148 | 0.0222 | 0.0242 | 0.0204 | 1.61 |
| Na a | 0.2366 | 0.8747 | 0.6045 | 0.0224 | 0.0282 | 0.0418 | 0.0308 | 2.43 |
| Cu a | 0.6696 | 0.5746 | 0.8747 | 0.0092 | 0.0198 | 0.0293 | 0.0194 | 1.54 |
| Cu a | 0.0491 | 0.4939 | 0.0032 | 0.0093 | 0.0109 | 0.0221 | 0.0141 | 1.11 |
| Cu a | 0.0219 | 0.7475 | 0.9583 | 0.0083 | 0.0101 | 0.0136 | 0.0107 | 0.84 |
| Cu a | 0.0168 | 0.2609 | 0.8810 | 0.0091 | 0.0137 | 0.0215 | 0.0147 | 1.16 |
| Cu a | 0.3608 | 0.1615 | 0.9180 | 0.0079 | 0.0107 | 0.0325 | 0.0170 | 1.34 |
| Cu a | 0.3724 | 0.4235 | 0.9519 | 0.0085 | 0.0107 | 0.0192 | 0.0128 | 1.01 |
| Cu a | 0.7764 | 0.1039 | 0.1023 | 0.0116 | 0.0139 | 0.0155 | 0.0137 | 1.08 |
| Cu a | 0.3075 | 0.8835 | 0.8795 | 0.0084 | 0.0143 | 0.0295 | 0.0174 | 1.37 |
| Cu a | 0.6702 | 0.8281 | 0.9130 | 0.0078 | 0.0157 | 0.0217 | 0.0151 | 1.19 |
| Cu a | 0.7064 | 0.0911 | 0.9575 | 0.0088 | 0.0127 | 0.0210 | 0.0142 | 1.12 |
| Cu a | 0.0734 | 0.5438 | 0.8640 | 0.0111 | 0.0125 | 0.0715 | 0.0317 | 2.50 |
| Cu a | 0.7276 | 0.5973 | 0.0260 | 0.0081 | 0.0139 | 0.0203 | 0.0141 | 1.12 |
| Ga a | 0.7849 | 0.3809 | 0.7727 | 0.0148 | 0.0185 | 0.0356 | 0.0230 | 1.81 |
| Ga a | 0.7293 | 0.3462 | 0.0743 | 0.0110 | 0.0151 | 0.0516 | 0.0259 | 2.05 |
| Ga a | 0.4644 | 0.7279 | 0.7821 | 0.0128 | 0.0166 | 0.0223 | 0.0172 | 1.36 |
| Ga a | 0.9188 | 0.7505 | 0.8084 | 0.0128 | 0.0175 | 0.0183 | 0.0162 | 1.28 |
| Ga a | 0.7083 | 0.3458 | 0.9238 | 0.0097 | 0.0131 | 0.0184 | 0.0137 | 1.08 |
| Ga a | 0.0157 | 0.0014 | 0.9215 | 0.0069 | 0.0082 | 0.0194 | 0.0115 | 0.91 |
| Ga a | 0.8175 | 0.8706 | 0.0549 | 0.0097 | 0.0175 | 0.0269 | 0.0180 | 1.42 |
| Ga a | 0.3832 | 0.6820 | 0.9747 | 0.0080 | 0.0093 | 0.0263 | 0.0145 | 1.15 |
| Ga a | 0.1138 | 0.7107 | 0.1066 | 0.0108 | 0.0136 | 0.0193 | 0.0145 | 1.15 |
| In a | 0.1369 | 0.2307 | 0.0453 | 0.0097 | 0.0127 | 0.0177 | 0.0134 | 1.05 |
| In a | 0.4166 | 0.5114 | 0.1170 | 0.0113 | 0.0117 | 0.0145 | 0.0125 | 0.99 |
| In a | 0.3210 | 0.3955 | 0.7918 | 0.0123 | 0.0143 | 0.0206 | 0.0157 | 1.24 |
| In a | 0.0639 | 0.5861 | 0.6936 | 0.0121 | 0.0186 | 0.0364 | 0.0224 | 1.76 |
| In a | 0.4458 | 0.2099 | 0.6691 | 0.0104 | 0.0199 | 0.0303 | 0.0202 | 1.59 |
| In a | 0.3701 | 0.9764 | 0.0457 | 0.0101 | 0.0133 | 0.0190 | 0.0142 | 1.12 |
| In a | 0.6195 | 0.0556 | 0.8031 | 0.0115 | 0.0156 | 0.0162 | 0.0144 | 1.14 |
| In a | 0.1230 | 0.0662 | 0.7688 | 0.0132 | 0.0142 | 0.0221 | 0.0165 | 1.30 |
| In a | 0.7512 | 0.8704 | 0.6737 | 0.0106 | 0.0178 | 0.0419 | 0.0235 | 1.85 |

| T (K) | Mean U of Li | Mean U of C | Mean U of Na | Mean U of Cu | Mean U of Ga | Mean U of In |
| --- | --- | --- | --- | --- | --- | --- |
| 0 | 0.0092 | 0.0060 | 0.0061 | 0.0025 | 0.0025 | 0.0021 |
| 100 | 0.0118 | 0.0086 | 0.0106 | 0.0059 | 0.0062 | 0.0060 |
| 200 | 0.0174 | 0.0136 | 0.0189 | 0.0110 | 0.0116 | 0.0114 |
| 300 | 0.0239 | 0.0193 | 0.0276 | 0.0162 | 0.0172 | 0.0170 |
| 400 | 0.0308 | 0.0252 | 0.0364 | 0.0215 | 0.0228 | 0.0226 |
| 600 | 0.0450 | 0.0371 | 0.0543 | 0.0322 | 0.0341 | 0.0338 |
| 900 | 0.0668 | 0.0552 | 0.0812 | 0.0482 | 0.0510 | 0.0506 |

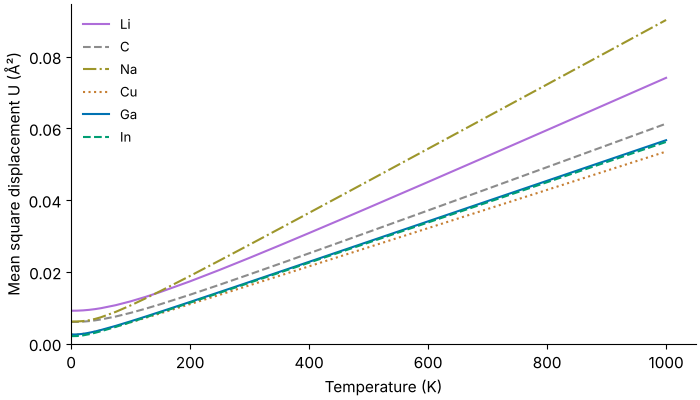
The harmonic mean square displacement along one direction in F1, averaged over directions and over each element's atoms. What remains at 0 K is zero-point motion.

#### The strongest X-ray line, worked through

For 0 0 1, d = 17.4036 Å, so 2θ = 5.07° and sin θ/λ = 0.0287 per Å. Each element's sum is over its atoms in the calculated cell of 60, and holds their phases and thermal factors.

| Element | f (electrons) | Sum, real part | Imaginary part |
| --- | --- | --- | --- |
| Li | 2.89 | −2.731 | 7.010 |
| C | 5.91 | −7.940 | 7.055 |
| Na | 10.84 | −5.571 | 0.905 |
| Cu | 28.81 | 10.206 | −3.875 |
| Ga | 30.75 | 6.067 | −2.583 |
| In | 48.65 | 2.069 | −4.364 |

Adding f times each sum gives |F| = 571.8 electrons. The line's strength is |F|² times the number of equivalent reflections, 2, times the Lorentz and polarisation factor (1 + cos²2θ)/(sin²θ·cos θ) = 1017.9. Neutrons have the same form without the factor 1 + cos²2θ.

#### Lines

From 2θ = 3.1° to 70°, 83 distinct reflections reach 1% of the strongest for X-rays or for neutrons. Reflections that overlap are listed apart.

| h k l | d (Å) | 2θ (°) | Equivalents | X-ray F (electrons) | X-ray strength (strongest = 100) | Neutron F (fm) | Neutron strength (strongest = 100) |
| --- | --- | --- | --- | --- | --- | --- | --- |
| 0 0 1 | 17.4036 | 5.07 | 2 | 571.8 | 100.0 | 70.2 | 100.0 |
| 0 0 2 | 8.7018 | 10.16 | 2 | 106.3 | 0.9 | 90.6 | 41.8 |
| 0 1 1 | 7.8828 | 11.22 | 2 | 31.4 | 0.1 | 26.8 | 3.0 |
| 1 0 0 | 6.1410 | 14.41 | 2 | 11.9 | 0.0 | 23.7 | 1.4 |
| 1 1 −2 | 4.3882 | 20.22 | 2 | 64.2 | 0.1 | 35.8 | 1.7 |
| 0 1 −4 | 4.0430 | 21.97 | 2 | 19.2 | 0.0 | 32.8 | 1.2 |
| 1 1 −3 | 3.9306 | 22.60 | 2 | 132.8 | 0.3 | 61.0 | 3.9 |
| 1 1 2 | 3.8699 | 22.96 | 2 | 139.9 | 0.3 | 66.3 | 4.5 |
| −1 2 2 | 3.7852 | 23.48 | 2 | 115.1 | 0.2 | 62.9 | 3.9 |
| 1 −2 2 | 3.6766 | 24.19 | 2 | 106.0 | 0.1 | 52.7 | 2.6 |
| 0 0 5 | 3.4807 | 25.57 | 2 | 121.9 | 0.2 | 79.5 | 5.3 |
| 1 1 −4 | 3.4477 | 25.82 | 2 | 77.6 | 0.1 | 47.2 | 1.8 |
| −1 2 3 | 3.4248 | 26.00 | 2 | 150.5 | 0.2 | 62.3 | 3.1 |
| 1 1 3 | 3.3905 | 26.26 | 2 | 73.1 | 0.1 | 40.3 | 1.3 |
| 1 −2 3 | 3.3053 | 26.95 | 2 | 203.7 | 0.4 | 75.3 | 4.3 |
| −2 1 1 | 3.1456 | 28.35 | 2 | 60.7 | 0.0 | 55.4 | 2.1 |
| 2 −1 0 | 3.1231 | 28.56 | 2 | 96.7 | 0.1 | 82.5 | 4.6 |
| −2 1 2 | 3.0684 | 29.08 | 2 | 107.8 | 0.1 | 51.8 | 1.7 |
| 0 3 0 | 3.0552 | 29.21 | 2 | 51.8 | 0.0 | 71.5 | 3.3 |
| 0 3 −1 | 3.0462 | 29.30 | 2 | 80.0 | 0.1 | 82.4 | 4.4 |
| 1 1 −5 | 3.0133 | 29.62 | 2 | 244.6 | 0.5 | 47.2 | 1.4 |
| 2 −1 1 | 3.0072 | 29.68 | 2 | 165.7 | 0.2 | 62.7 | 2.5 |
| 0 3 1 | 2.9735 | 30.03 | 2 | 150.5 | 0.2 | 50.8 | 1.6 |
| 1 1 4 | 2.9642 | 30.12 | 2 | 207.7 | 0.3 | 65.3 | 2.6 |
| 0 3 −2 | 2.9487 | 30.29 | 2 | 203.4 | 0.3 | 68.9 | 2.9 |
| 1 −2 4 | 2.9400 | 30.38 | 2 | 197.5 | 0.3 | 64.6 | 2.5 |
| 0 0 6 | 2.9006 | 30.80 | 2 | 105.1 | 0.1 | 84.9 | 4.2 |
| −1 2 5 | 2.7118 | 33.01 | 2 | 182.4 | 0.2 | 67.4 | 2.3 |
| 0 1 6 | 2.7107 | 33.02 | 2 | 89.3 | 0.1 | 54.7 | 1.5 |
| 1 −2 5 | 2.6131 | 34.29 | 2 | 172.2 | 0.2 | 81.4 | 3.2 |
| 2 0 −5 | 2.4970 | 35.94 | 2 | 55.3 | 0.0 | 48.5 | 1.0 |
| 0 0 7 | 2.4862 | 36.10 | 2 | 254.4 | 0.4 | 72.5 | 2.3 |
| 2 −1 4 | 2.3947 | 37.53 | 2 | 298.4 | 0.4 | 61.4 | 1.5 |
| 0 3 −5 | 2.3813 | 37.75 | 2 | 335.6 | 0.6 | 75.4 | 2.3 |
| 0 1 7 | 2.3577 | 38.14 | 2 | 213.4 | 0.2 | 50.8 | 1.0 |
| 2 2 −1 | 2.3540 | 38.20 | 2 | 483.3 | 1.1 | 102.9 | 4.2 |
| 1 1 −7 | 2.3444 | 38.36 | 2 | 382.4 | 0.7 | 76.8 | 2.3 |
| 1 1 6 | 2.3108 | 38.94 | 2 | 483.9 | 1.1 | 103.8 | 4.1 |
| 1 3 −4 | 2.3081 | 38.99 | 2 | 216.2 | 0.2 | 56.3 | 1.2 |
| 2 0 −6 | 2.2878 | 39.35 | 2 | 175.7 | 0.1 | 51.9 | 1.0 |
| −2 1 6 | 2.2772 | 39.54 | 2 | 495.8 | 1.1 | 120.2 | 5.3 |
| −1 4 2 | 2.2320 | 40.38 | 2 | 296.9 | 0.4 | 76.6 | 2.1 |
| 0 3 5 | 2.2195 | 40.61 | 2 | 466.2 | 0.9 | 116.9 | 4.8 |
| 2 −1 5 | 2.1882 | 41.22 | 2 | 522.0 | 1.1 | 129.8 | 5.8 |
| 0 3 −6 | 2.1822 | 41.34 | 2 | 511.9 | 1.1 | 128.4 | 5.6 |
| 0 2 7 | 2.1232 | 42.54 | 2 | 190.0 | 0.1 | 63.2 | 1.3 |
| 1 1 −8 | 2.0954 | 43.14 | 2 | 396.9 | 0.6 | 106.3 | 3.6 |
| −2 1 7 | 2.0806 | 43.46 | 2 | 357.9 | 0.5 | 86.4 | 2.3 |
| 3 0 −1 | 2.0695 | 43.70 | 2 | 324.1 | 0.4 | 93.2 | 2.7 |
| 1 1 7 | 2.0677 | 43.74 | 2 | 369.6 | 0.5 | 101.7 | 3.2 |
| 2 −4 0 | 2.0641 | 43.83 | 2 | 612.6 | 1.3 | 199.0 | 12.2 |
| 3 0 −2 | 2.0632 | 43.85 | 2 | 411.9 | 0.6 | 134.5 | 5.6 |
| −2 4 1 | 2.0588 | 43.94 | 2 | 464.7 | 0.8 | 118.0 | 4.3 |
| 3 0 0 | 2.0470 | 44.21 | 2 | 397.8 | 0.5 | 103.3 | 3.2 |
| 2 −4 1 | 2.0407 | 44.35 | 2 | 280.8 | 0.3 | 63.9 | 1.2 |
| 0 3 6 | 2.0329 | 44.53 | 2 | 316.7 | 0.3 | 67.3 | 1.4 |
| 3 0 −3 | 2.0288 | 44.63 | 2 | 350.5 | 0.4 | 83.7 | 2.1 |
| −2 4 2 | 2.0255 | 44.70 | 2 | 239.6 | 0.2 | 98.3 | 2.9 |
| 1 4 −1 | 2.0211 | 44.81 | 2 | 278.4 | 0.3 | 93.1 | 2.6 |
| 1 4 0 | 2.0086 | 45.10 | 2 | 357.6 | 0.4 | 99.1 | 2.9 |
| 1 4 −2 | 2.0067 | 45.15 | 2 | 416.7 | 0.6 | 120.4 | 4.2 |
| −3 1 4 | 2.0005 | 45.30 | 2 | 137.9 | 0.1 | 60.3 | 1.1 |
| 2 −1 6 | 2.0003 | 45.30 | 2 | 313.5 | 0.3 | 97.6 | 2.8 |
| 0 3 −7 | 1.9990 | 45.33 | 2 | 314.9 | 0.3 | 102.9 | 3.1 |
| 3 0 1 | 1.9983 | 45.35 | 2 | 231.3 | 0.2 | 80.8 | 1.9 |
| 2 −4 2 | 1.9916 | 45.51 | 2 | 91.9 | 0.0 | 61.5 | 1.1 |
| 1 4 1 | 1.9705 | 46.02 | 2 | 293.9 | 0.3 | 96.4 | 2.6 |
| 3 0 −4 | 1.9703 | 46.03 | 2 | 171.5 | 0.1 | 69.9 | 1.4 |
| 1 4 −3 | 1.9670 | 46.11 | 2 | 310.0 | 0.3 | 75.6 | 1.6 |
| −1 2 8 | 1.9551 | 46.41 | 2 | 123.8 | 0.0 | 69.6 | 1.4 |
| −2 1 8 | 1.9043 | 47.72 | 2 | 188.9 | 0.1 | 77.9 | 1.6 |
| 0 3 7 | 1.8648 | 48.80 | 2 | 171.5 | 0.1 | 84.2 | 1.8 |
| 3 −3 4 | 1.6848 | 54.41 | 2 | 34.7 | 0.0 | 72.7 | 1.1 |
| 2 −4 6 | 1.6526 | 55.56 | 2 | 146.1 | 0.0 | 92.9 | 1.8 |
| −2 4 7 | 1.6183 | 56.85 | 2 | 155.2 | 0.0 | 72.1 | 1.0 |
| 3 −3 6 | 1.5251 | 60.67 | 2 | 302.1 | 0.2 | 85.2 | 1.3 |
| 1 −5 7 | 1.5146 | 61.14 | 2 | 232.2 | 0.1 | 83.1 | 1.2 |
| −3 3 8 | 1.5056 | 61.54 | 2 | 187.3 | 0.1 | 77.9 | 1.1 |
| −1 5 7 | 1.4767 | 62.88 | 2 | 192.4 | 0.1 | 79.3 | 1.1 |
| 3 3 −6 | 1.4627 | 63.55 | 2 | 198.7 | 0.1 | 81.8 | 1.1 |
| −1 2 12 | 1.3847 | 67.60 | 2 | 260.7 | 0.1 | 85.4 | 1.1 |
| 3 3 −8 | 1.3639 | 68.77 | 2 | 305.8 | 0.1 | 88.9 | 1.2 |
| 1 −2 12 | 1.3525 | 69.44 | 2 | 349.4 | 0.2 | 119.2 | 2.1 |

### Limits

As a test, six supercells were drawn from the harmonic phonons' own distribution of displacements, with zero-point motion. This is the rms force that the harmonic constants miss in them, as a share of the whole, at the first of 100, 300 and 600 K where it passes 40%. The test's supercell is smaller than the phonons', and has harmonic constants of its own. A large share need not shift an element's mean frequency much.

| T (K) | All atoms of F1 | Li | C | Na | Cu | Ga | In |
| --- | --- | --- | --- | --- | --- | --- | --- |
| 100 | 41% | 27% | 42% | 32% | 21% | 20% | 21% |

Texture, absorption, anomalous scattering and diffuse scattering are left out. Each ordering is periodic, so lines that come only from its order would be weaker, broader or absent in a disordered sample. Neutrons are strongly absorbed by natural In, and that absorption is left out. In F1 41% of the rms force at 100 K isn't harmonic, so its values at that temperature and above are rough. No separate long-range electric term is added to the phonons, so the splitting of longitudinal from transverse optical modes is missing at Γ and rough near it.

DFT did not finish relaxing F1, so its peaks' angles, and their shifts in the learned potential's cell, are for a cell that isn't at DFT's minimum.

## Local structure and the atoms' vibrations of polymorph F1

The phonons here are calculated in the learned interatomic potential that was used for the structure search.

Total scattering and X-ray absorption fine structure see distances between atoms, blurred by vibration. Neighbours tend to move together, so the blur is less than their separate motions would give. For two atoms joined by the unit vector d, the mean square relative displacement is σ² = d·U₁·d + d·U₂·d − 2⟨(d·u₁)(d·u₂)⟩, where U is an atom's own mean square displacement and the last term is summed over all the phonons with their phases.

Polymorph F1's values are those of ordering F1-1 (P1, 60 atoms) alone. It stands for 99% of the weight at 300 K, which is its own and that of any other orderings that weren't calculated and are assigned to it. It is periodic, so disorder among the sites isn't included.

### Polymorph F1

The phonons are the learned potential's, from a supercell of 2520 atoms and a mesh of 10×8×4 wave vectors. Distances are those of its static structure, with no thermal expansion.

#### Near contacts

Each row is a set of contacts that symmetry makes equal, in the first shell of its two elements. Two elements are listed if their shortest distance is within 1.25 times the larger of their nearest-neighbour distances. A shell ends at the widest gap in their distances that begins within 1.35 times the shortest. σ² is in Å². The last column is the share of the two atoms' separate motion at 300 K that their moving together removes.

| Pair | Length (Å) | In the primitive cell | σ² at 20 K | σ² at 100 K | σ² at 200 K | σ² at 300 K | σ² at 450 K | σ² at 600 K | Correlation |
| --- | --- | --- | --- | --- | --- | --- | --- | --- | --- |
| Li–C | 2.083 | 1 | 0.0068 | 0.0069 | 0.0075 | 0.0087 | 0.0110 | 0.0137 | 64% |
| Li–C | 2.128 | 1 | 0.0085 | 0.0087 | 0.0097 | 0.0116 | 0.0152 | 0.0191 | 62% |
| Li–C | 2.149 | 1 | 0.0081 | 0.0083 | 0.0094 | 0.0113 | 0.0149 | 0.0188 | 57% |
| Li–C | 2.177 | 1 | 0.0094 | 0.0097 | 0.0114 | 0.0142 | 0.0191 | 0.0244 | 59% |
| Li–C | 2.208 | 1 | 0.0097 | 0.0100 | 0.0119 | 0.0148 | 0.0200 | 0.0256 | 53% |
| Li–C | 2.208 | 1 | 0.0099 | 0.0102 | 0.0121 | 0.0152 | 0.0206 | 0.0264 | 56% |
| Li–C | 2.211 | 1 | 0.0102 | 0.0106 | 0.0127 | 0.0159 | 0.0216 | 0.0277 | 63% |
| Li–C | 2.213 | 1 | 0.0109 | 0.0115 | 0.0139 | 0.0176 | 0.0241 | 0.0309 | 70% |
| Li–C | 2.214 | 1 | 0.0105 | 0.0109 | 0.0128 | 0.0160 | 0.0217 | 0.0277 | 64% |
| Li–C | 2.217 | 1 | 0.0095 | 0.0099 | 0.0118 | 0.0147 | 0.0198 | 0.0253 | 58% |
| Li–C | 2.219 | 1 | 0.0094 | 0.0098 | 0.0116 | 0.0145 | 0.0196 | 0.0250 | 50% |
| Li–C | 2.233 | 1 | 0.0104 | 0.0109 | 0.0133 | 0.0169 | 0.0231 | 0.0298 | 58% |
| Li–C | 2.233 | 1 | 0.0110 | 0.0117 | 0.0146 | 0.0187 | 0.0257 | 0.0332 | 62% |
| Li–C | 2.241 | 1 | 0.0102 | 0.0106 | 0.0128 | 0.0162 | 0.0220 | 0.0282 | 48% |
| Li–C | 2.244 | 1 | 0.0104 | 0.0110 | 0.0136 | 0.0174 | 0.0239 | 0.0307 | 53% |
| Li–C | 2.247 | 1 | 0.0105 | 0.0110 | 0.0135 | 0.0171 | 0.0234 | 0.0301 | 52% |
| Li–C | 2.250 | 1 | 0.0103 | 0.0107 | 0.0127 | 0.0159 | 0.0215 | 0.0275 | 50% |
| Li–C | 2.269 | 1 | 0.0109 | 0.0116 | 0.0144 | 0.0185 | 0.0254 | 0.0328 | 45% |
| Li–C | 2.273 | 1 | 0.0112 | 0.0120 | 0.0149 | 0.0191 | 0.0263 | 0.0340 | 56% |
| Li–C | 2.273 | 1 | 0.0110 | 0.0116 | 0.0145 | 0.0186 | 0.0257 | 0.0331 | 45% |
| Li–C | 2.281 | 1 | 0.0101 | 0.0106 | 0.0128 | 0.0160 | 0.0217 | 0.0278 | 46% |
| Li–C | 2.296 | 1 | 0.0113 | 0.0120 | 0.0149 | 0.0191 | 0.0263 | 0.0339 | 56% |
| Li–C | 2.301 | 1 | 0.0112 | 0.0117 | 0.0142 | 0.0180 | 0.0246 | 0.0316 | 48% |
| Li–C | 2.307 | 1 | 0.0113 | 0.0122 | 0.0155 | 0.0200 | 0.0276 | 0.0357 | 42% |
| Li–C | 2.345 | 1 | 0.0124 | 0.0134 | 0.0172 | 0.0224 | 0.0313 | 0.0405 | 53% |
| Li–C | 2.357 | 1 | 0.0123 | 0.0132 | 0.0168 | 0.0218 | 0.0303 | 0.0392 | 45% |
| Li–C | 2.377 | 1 | 0.0133 | 0.0144 | 0.0189 | 0.0250 | 0.0352 | 0.0457 | 52% |
| Li–C | 2.391 | 1 | 0.0117 | 0.0126 | 0.0160 | 0.0207 | 0.0287 | 0.0371 | 46% |
| Li–C | 2.414 | 1 | 0.0125 | 0.0138 | 0.0180 | 0.0237 | 0.0331 | 0.0430 | 34% |
| Li–C | 2.419 | 1 | 0.0127 | 0.0141 | 0.0186 | 0.0246 | 0.0345 | 0.0449 | 36% |
| Li–C | 2.419 | 1 | 0.0131 | 0.0149 | 0.0203 | 0.0272 | 0.0384 | 0.0501 | 34% |
| Li–C | 2.442 | 1 | 0.0138 | 0.0152 | 0.0204 | 0.0272 | 0.0385 | 0.0502 | 34% |
| Li–C | 2.488 | 1 | 0.0137 | 0.0156 | 0.0214 | 0.0287 | 0.0406 | 0.0530 | 30% |
| Li–C | 2.562 | 1 | 0.0142 | 0.0165 | 0.0231 | 0.0313 | 0.0446 | 0.0584 | 23% |
| Li–C | 2.709 | 1 | 0.0170 | 0.0226 | 0.0352 | 0.0494 | 0.0718 | 0.0946 | 2% |
| Na–Li | 2.751 | 1 | 0.0102 | 0.0115 | 0.0154 | 0.0203 | 0.0286 | 0.0371 | 54% |
| Na–Li | 2.815 | 1 | 0.0113 | 0.0134 | 0.0187 | 0.0253 | 0.0360 | 0.0470 | 52% |
| Na–Li | 2.829 | 1 | 0.0103 | 0.0115 | 0.0153 | 0.0203 | 0.0284 | 0.0370 | 49% |
| Na–Li | 2.851 | 1 | 0.0116 | 0.0141 | 0.0202 | 0.0276 | 0.0394 | 0.0516 | 47% |
| Na–Li | 2.888 | 1 | 0.0109 | 0.0124 | 0.0169 | 0.0226 | 0.0320 | 0.0417 | 45% |
| Na–Li | 2.916 | 1 | 0.0117 | 0.0142 | 0.0204 | 0.0278 | 0.0398 | 0.0521 | 45% |
| Na–Li | 2.957 | 1 | 0.0119 | 0.0143 | 0.0205 | 0.0280 | 0.0400 | 0.0523 | 48% |
| Na–Li | 2.972 | 1 | 0.0109 | 0.0125 | 0.0172 | 0.0230 | 0.0326 | 0.0425 | 46% |
| Na–Li | 2.984 | 1 | 0.0114 | 0.0140 | 0.0203 | 0.0277 | 0.0395 | 0.0517 | 37% |
| Na–Li | 3.043 | 1 | 0.0113 | 0.0132 | 0.0185 | 0.0249 | 0.0354 | 0.0463 | 37% |
| Na–Li | 3.047 | 1 | 0.0107 | 0.0121 | 0.0163 | 0.0217 | 0.0306 | 0.0398 | 39% |
| Na–Li | 3.063 | 1 | 0.0114 | 0.0134 | 0.0187 | 0.0253 | 0.0359 | 0.0470 | 36% |
| Na–Li | 3.141 | 1 | 0.0123 | 0.0144 | 0.0206 | 0.0281 | 0.0401 | 0.0525 | 40% |
| Na–Li | 3.180 | 1 | 0.0107 | 0.0120 | 0.0162 | 0.0216 | 0.0305 | 0.0397 | 42% |
| Na–Li | 3.223 | 1 | 0.0107 | 0.0124 | 0.0170 | 0.0228 | 0.0323 | 0.0421 | 36% |
| Na–Li | 3.296 | 1 | 0.0135 | 0.0160 | 0.0233 | 0.0322 | 0.0462 | 0.0607 | 30% |
| Na–Li | 3.317 | 1 | 0.0135 | 0.0161 | 0.0237 | 0.0327 | 0.0471 | 0.0618 | 39% |
| Na–Li | 3.332 | 1 | 0.0117 | 0.0138 | 0.0196 | 0.0267 | 0.0380 | 0.0497 | 32% |
| Na–Li | 3.466 | 1 | 0.0123 | 0.0151 | 0.0220 | 0.0303 | 0.0434 | 0.0569 | 25% |
| Na–Li | 3.526 | 1 | 0.0136 | 0.0164 | 0.0243 | 0.0337 | 0.0485 | 0.0637 | 30% |
| Na–Li | 3.566 | 1 | 0.0170 | 0.0221 | 0.0346 | 0.0490 | 0.0715 | 0.0943 | 23% |
| Li–Cu | 2.864 | 1 | 0.0115 | 0.0145 | 0.0218 | 0.0303 | 0.0437 | 0.0575 | 18% |
| Li–Cu | 2.919 | 1 | 0.0135 | 0.0173 | 0.0267 | 0.0376 | 0.0547 | 0.0720 | 22% |
| Li–Cu | 3.384 | 1 | 0.0122 | 0.0177 | 0.0281 | 0.0397 | 0.0578 | 0.0763 | 3% |
| Li–Cu | 3.747 | 1 | 0.0189 | 0.0312 | 0.0540 | 0.0785 | 0.1160 | 0.1538 | −7% |
| Li–Ga | 2.743 | 1 | 0.0100 | 0.0111 | 0.0152 | 0.0205 | 0.0290 | 0.0379 | 61% |
| Li–Ga | 2.770 | 1 | 0.0084 | 0.0101 | 0.0140 | 0.0188 | 0.0266 | 0.0347 | 47% |
| Li–Ga | 2.791 | 1 | 0.0100 | 0.0114 | 0.0158 | 0.0214 | 0.0304 | 0.0397 | 35% |
| Li–Ga | 2.819 | 1 | 0.0095 | 0.0114 | 0.0163 | 0.0221 | 0.0316 | 0.0413 | 36% |
| Li–Ga | 2.953 | 1 | 0.0119 | 0.0144 | 0.0214 | 0.0296 | 0.0427 | 0.0561 | 32% |
| Li–Ga | 3.004 | 1 | 0.0138 | 0.0174 | 0.0268 | 0.0377 | 0.0548 | 0.0723 | 20% |
| Li–In | 2.888 | 1 | 0.0081 | 0.0092 | 0.0124 | 0.0164 | 0.0231 | 0.0300 | 41% |
| Li–In | 2.937 | 1 | 0.0097 | 0.0115 | 0.0163 | 0.0222 | 0.0317 | 0.0415 | 34% |
| Li–In | 2.952 | 1 | 0.0106 | 0.0120 | 0.0168 | 0.0229 | 0.0327 | 0.0428 | 38% |
| Li–In | 3.052 | 1 | 0.0115 | 0.0140 | 0.0209 | 0.0291 | 0.0420 | 0.0552 | 40% |
| Li–In | 3.186 | 1 | 0.0158 | 0.0209 | 0.0336 | 0.0480 | 0.0703 | 0.0929 | 25% |
| Li–In | 3.375 | 1 | 0.0151 | 0.0210 | 0.0342 | 0.0488 | 0.0716 | 0.0947 | 10% |
| C–C | 1.257 | 1 | 0.0015 | 0.0015 | 0.0015 | 0.0015 | 0.0015 | 0.0015 | 93% |
| C–C | 1.257 | 1 | 0.0015 | 0.0015 | 0.0015 | 0.0015 | 0.0015 | 0.0015 | 94% |
| C–C | 1.258 | 1 | 0.0015 | 0.0015 | 0.0015 | 0.0015 | 0.0015 | 0.0015 | 95% |
| C–C | 1.258 | 1 | 0.0015 | 0.0015 | 0.0015 | 0.0015 | 0.0015 | 0.0015 | 95% |
| C–C | 1.259 | 1 | 0.0015 | 0.0015 | 0.0015 | 0.0015 | 0.0015 | 0.0015 | 93% |
| C–C | 1.261 | 1 | 0.0015 | 0.0015 | 0.0015 | 0.0015 | 0.0015 | 0.0016 | 95% |
| Na–C | 2.534 | 1 | 0.0077 | 0.0083 | 0.0110 | 0.0145 | 0.0204 | 0.0266 | 53% |
| Na–C | 2.542 | 1 | 0.0086 | 0.0098 | 0.0137 | 0.0186 | 0.0265 | 0.0346 | 61% |
| Na–C | 2.581 | 1 | 0.0083 | 0.0091 | 0.0124 | 0.0166 | 0.0236 | 0.0308 | 49% |
| Na–C | 2.617 | 1 | 0.0095 | 0.0108 | 0.0155 | 0.0212 | 0.0305 | 0.0400 | 54% |
| Na–C | 2.618 | 1 | 0.0092 | 0.0104 | 0.0147 | 0.0200 | 0.0287 | 0.0376 | 51% |
| Na–C | 2.618 | 1 | 0.0087 | 0.0096 | 0.0132 | 0.0179 | 0.0255 | 0.0333 | 47% |
| Na–C | 2.623 | 1 | 0.0091 | 0.0105 | 0.0151 | 0.0206 | 0.0296 | 0.0388 | 47% |
| Na–C | 2.639 | 1 | 0.0084 | 0.0105 | 0.0161 | 0.0226 | 0.0328 | 0.0431 | 40% |
| Na–C | 2.648 | 1 | 0.0099 | 0.0114 | 0.0165 | 0.0228 | 0.0328 | 0.0430 | 50% |
| Na–C | 2.649 | 1 | 0.0096 | 0.0122 | 0.0190 | 0.0268 | 0.0390 | 0.0513 | 43% |
| Na–C | 2.663 | 1 | 0.0099 | 0.0117 | 0.0171 | 0.0236 | 0.0341 | 0.0448 | 43% |
| Na–C | 2.665 | 1 | 0.0091 | 0.0106 | 0.0152 | 0.0208 | 0.0299 | 0.0392 | 37% |
| Na–C | 2.668 | 1 | 0.0088 | 0.0101 | 0.0142 | 0.0194 | 0.0277 | 0.0363 | 43% |
| Na–C | 2.673 | 1 | 0.0100 | 0.0127 | 0.0198 | 0.0279 | 0.0406 | 0.0536 | 37% |
| Na–C | 2.681 | 1 | 0.0107 | 0.0141 | 0.0222 | 0.0315 | 0.0459 | 0.0606 | 41% |
| Na–C | 2.684 | 1 | 0.0099 | 0.0122 | 0.0188 | 0.0264 | 0.0383 | 0.0505 | 42% |
| Na–C | 2.705 | 1 | 0.0105 | 0.0136 | 0.0217 | 0.0308 | 0.0451 | 0.0595 | 33% |
| Na–C | 2.711 | 1 | 0.0100 | 0.0122 | 0.0183 | 0.0255 | 0.0369 | 0.0485 | 37% |
| Na–C | 2.713 | 1 | 0.0096 | 0.0115 | 0.0170 | 0.0235 | 0.0340 | 0.0446 | 27% |
| Na–C | 2.720 | 1 | 0.0102 | 0.0123 | 0.0184 | 0.0257 | 0.0372 | 0.0490 | 39% |
| Na–C | 2.722 | 1 | 0.0089 | 0.0100 | 0.0141 | 0.0192 | 0.0274 | 0.0359 | 40% |
| Na–C | 2.728 | 1 | 0.0091 | 0.0109 | 0.0162 | 0.0224 | 0.0324 | 0.0426 | 29% |
| Na–C | 2.738 | 1 | 0.0102 | 0.0126 | 0.0191 | 0.0267 | 0.0386 | 0.0509 | 34% |
| Na–C | 2.768 | 1 | 0.0113 | 0.0147 | 0.0231 | 0.0326 | 0.0476 | 0.0628 | 31% |
| Na–C | 2.777 | 1 | 0.0116 | 0.0146 | 0.0228 | 0.0322 | 0.0470 | 0.0620 | 35% |
| Na–C | 2.783 | 1 | 0.0119 | 0.0158 | 0.0256 | 0.0365 | 0.0534 | 0.0706 | 29% |
| Na–C | 2.786 | 1 | 0.0101 | 0.0125 | 0.0192 | 0.0270 | 0.0392 | 0.0517 | 25% |
| Na–C | 2.790 | 1 | 0.0136 | 0.0212 | 0.0365 | 0.0529 | 0.0781 | 0.1035 | 19% |
| Na–C | 2.797 | 1 | 0.0098 | 0.0114 | 0.0168 | 0.0232 | 0.0335 | 0.0440 | 29% |
| Na–C | 2.813 | 1 | 0.0134 | 0.0202 | 0.0344 | 0.0498 | 0.0734 | 0.0972 | 18% |
| Na–C | 2.844 | 1 | 0.0147 | 0.0231 | 0.0400 | 0.0581 | 0.0858 | 0.1138 | 13% |
| Na–C | 2.890 | 1 | 0.0142 | 0.0235 | 0.0407 | 0.0591 | 0.0874 | 0.1159 | −4% |
| Na–C | 3.035 | 1 | 0.0147 | 0.0230 | 0.0398 | 0.0578 | 0.0854 | 0.1132 | 4% |
| Na–C | 3.084 | 1 | 0.0183 | 0.0335 | 0.0604 | 0.0886 | 0.1315 | 0.1747 | −9% |
| Na–C | 3.085 | 1 | 0.0174 | 0.0302 | 0.0537 | 0.0786 | 0.1165 | 0.1547 | 3% |
| Na–Cu | 3.016 | 1 | 0.0065 | 0.0089 | 0.0145 | 0.0208 | 0.0306 | 0.0405 | 35% |
| Na–Cu | 3.109 | 1 | 0.0074 | 0.0113 | 0.0194 | 0.0281 | 0.0415 | 0.0550 | 27% |
| Na–Ga | 3.040 | 1 | 0.0055 | 0.0070 | 0.0110 | 0.0156 | 0.0228 | 0.0301 | 45% |
| Na–Ga | 3.232 | 1 | 0.0073 | 0.0121 | 0.0210 | 0.0305 | 0.0451 | 0.0599 | 43% |
| Na–Ga | 3.448 | 1 | 0.0091 | 0.0163 | 0.0293 | 0.0429 | 0.0638 | 0.0847 | 16% |
| Na–Ga | 3.525 | 1 | 0.0083 | 0.0141 | 0.0250 | 0.0365 | 0.0541 | 0.0718 | 14% |
| Na–Ga | 3.583 | 1 | 0.0101 | 0.0205 | 0.0376 | 0.0555 | 0.0826 | 0.1098 | 12% |
| Na–Ga | 3.714 | 1 | 0.0087 | 0.0159 | 0.0286 | 0.0419 | 0.0623 | 0.0827 | 6% |
| Na–In | 3.150 | 1 | 0.0052 | 0.0068 | 0.0108 | 0.0154 | 0.0226 | 0.0298 | 42% |
| Na–In | 3.176 | 1 | 0.0055 | 0.0072 | 0.0117 | 0.0166 | 0.0244 | 0.0322 | 41% |
| Na–In | 3.208 | 1 | 0.0065 | 0.0095 | 0.0161 | 0.0232 | 0.0343 | 0.0455 | 54% |
| Na–In | 3.243 | 1 | 0.0068 | 0.0103 | 0.0176 | 0.0255 | 0.0377 | 0.0500 | 47% |
| Na–In | 3.245 | 1 | 0.0067 | 0.0100 | 0.0170 | 0.0247 | 0.0365 | 0.0484 | 48% |
| Na–In | 3.257 | 1 | 0.0067 | 0.0099 | 0.0169 | 0.0245 | 0.0361 | 0.0479 | 50% |
| Na–In | 3.271 | 1 | 0.0058 | 0.0084 | 0.0140 | 0.0201 | 0.0296 | 0.0392 | 32% |
| Na–In | 3.272 | 1 | 0.0068 | 0.0101 | 0.0173 | 0.0251 | 0.0371 | 0.0492 | 32% |
| Na–In | 3.273 | 1 | 0.0063 | 0.0090 | 0.0150 | 0.0217 | 0.0320 | 0.0424 | 37% |
| Na–In | 3.284 | 1 | 0.0074 | 0.0116 | 0.0203 | 0.0295 | 0.0437 | 0.0580 | 32% |
| Na–In | 3.306 | 1 | 0.0075 | 0.0118 | 0.0205 | 0.0299 | 0.0443 | 0.0589 | 47% |
| Na–In | 3.333 | 1 | 0.0080 | 0.0130 | 0.0231 | 0.0338 | 0.0501 | 0.0665 | 50% |
| Na–In | 3.385 | 1 | 0.0079 | 0.0129 | 0.0229 | 0.0335 | 0.0497 | 0.0659 | 38% |
| Na–In | 3.435 | 1 | 0.0084 | 0.0146 | 0.0262 | 0.0384 | 0.0570 | 0.0757 | 34% |
| Na–In | 3.449 | 1 | 0.0072 | 0.0116 | 0.0203 | 0.0296 | 0.0438 | 0.0581 | 27% |
| Na–In | 3.455 | 1 | 0.0087 | 0.0159 | 0.0287 | 0.0422 | 0.0627 | 0.0834 | 29% |
| Na–In | 3.487 | 1 | 0.0091 | 0.0171 | 0.0313 | 0.0461 | 0.0686 | 0.0911 | 32% |
| Na–In | 3.522 | 1 | 0.0098 | 0.0185 | 0.0339 | 0.0500 | 0.0744 | 0.0989 | 28% |
| Na–In | 3.548 | 1 | 0.0078 | 0.0136 | 0.0242 | 0.0354 | 0.0525 | 0.0698 | 20% |
| Na–In | 3.672 | 1 | 0.0109 | 0.0232 | 0.0433 | 0.0641 | 0.0956 | 0.1272 | 12% |
| Na–In | 3.713 | 1 | 0.0088 | 0.0169 | 0.0308 | 0.0454 | 0.0675 | 0.0897 | 8% |
| Na–In | 3.796 | 1 | 0.0081 | 0.0141 | 0.0253 | 0.0371 | 0.0551 | 0.0732 | 13% |
| Na–In | 3.929 | 1 | 0.0091 | 0.0171 | 0.0312 | 0.0459 | 0.0683 | 0.0907 | 4% |
| Na–In | 3.962 | 1 | 0.0093 | 0.0184 | 0.0339 | 0.0499 | 0.0743 | 0.0988 | 4% |
| Na–In | 4.113 | 1 | 0.0081 | 0.0156 | 0.0283 | 0.0415 | 0.0617 | 0.0820 | −3% |
| Cu–Cu | 2.451 | 1 | 0.0028 | 0.0035 | 0.0054 | 0.0076 | 0.0111 | 0.0146 | 75% |
| Cu–Cu | 2.455 | 1 | 0.0027 | 0.0034 | 0.0051 | 0.0071 | 0.0104 | 0.0137 | 64% |
| Cu–Cu | 2.465 | 1 | 0.0028 | 0.0034 | 0.0052 | 0.0073 | 0.0106 | 0.0139 | 68% |
| Cu–Cu | 2.504 | 1 | 0.0029 | 0.0038 | 0.0060 | 0.0085 | 0.0124 | 0.0163 | 59% |
| Cu–Cu | 2.516 | 1 | 0.0031 | 0.0040 | 0.0063 | 0.0089 | 0.0130 | 0.0172 | 67% |
| Cu–Cu | 2.520 | 1 | 0.0032 | 0.0043 | 0.0069 | 0.0098 | 0.0143 | 0.0189 | 69% |
| Cu–Cu | 2.521 | 1 | 0.0030 | 0.0039 | 0.0061 | 0.0087 | 0.0127 | 0.0168 | 58% |
| Cu–Cu | 2.543 | 1 | 0.0031 | 0.0040 | 0.0063 | 0.0090 | 0.0132 | 0.0174 | 54% |
| Cu–Cu | 2.549 | 1 | 0.0036 | 0.0050 | 0.0084 | 0.0121 | 0.0178 | 0.0235 | 75% |
| Cu–Cu | 2.554 | 1 | 0.0031 | 0.0040 | 0.0064 | 0.0092 | 0.0134 | 0.0177 | 56% |
| Cu–Cu | 2.559 | 1 | 0.0032 | 0.0044 | 0.0071 | 0.0102 | 0.0149 | 0.0197 | 54% |
| Cu–Cu | 2.561 | 1 | 0.0034 | 0.0047 | 0.0077 | 0.0110 | 0.0162 | 0.0214 | 62% |
| Cu–Cu | 2.566 | 1 | 0.0032 | 0.0044 | 0.0072 | 0.0102 | 0.0150 | 0.0198 | 49% |
| Cu–Cu | 2.571 | 1 | 0.0032 | 0.0043 | 0.0068 | 0.0098 | 0.0143 | 0.0189 | 49% |
| Cu–Cu | 2.580 | 1 | 0.0033 | 0.0046 | 0.0074 | 0.0107 | 0.0156 | 0.0207 | 54% |
| Cu–Cu | 2.582 | 1 | 0.0033 | 0.0045 | 0.0073 | 0.0105 | 0.0153 | 0.0203 | 53% |
| Cu–Cu | 2.621 | 1 | 0.0039 | 0.0060 | 0.0103 | 0.0150 | 0.0221 | 0.0294 | 53% |
| Cu–Cu | 2.632 | 1 | 0.0040 | 0.0058 | 0.0099 | 0.0144 | 0.0212 | 0.0281 | 64% |
| Cu–Cu | 2.633 | 1 | 0.0036 | 0.0051 | 0.0086 | 0.0124 | 0.0182 | 0.0241 | 52% |
| Cu–Cu | 2.652 | 1 | 0.0041 | 0.0071 | 0.0124 | 0.0181 | 0.0268 | 0.0356 | 38% |
| Cu–Cu | 2.671 | 1 | 0.0042 | 0.0069 | 0.0120 | 0.0175 | 0.0259 | 0.0344 | 43% |
| Cu–Cu | 2.687 | 1 | 0.0049 | 0.0099 | 0.0180 | 0.0265 | 0.0394 | 0.0524 | 49% |
| Cu–Cu | 2.762 | 1 | 0.0046 | 0.0082 | 0.0147 | 0.0215 | 0.0320 | 0.0424 | 25% |
| Cu–Cu | 2.780 | 1 | 0.0048 | 0.0090 | 0.0163 | 0.0239 | 0.0355 | 0.0471 | 17% |
| Cu–Cu | 2.783 | 1 | 0.0062 | 0.0138 | 0.0258 | 0.0382 | 0.0570 | 0.0758 | 43% |
| Cu–Cu | 2.928 | 1 | 0.0062 | 0.0145 | 0.0272 | 0.0402 | 0.0600 | 0.0799 | −9% |
| Cu–Cu | 3.085 | 1 | 0.0092 | 0.0275 | 0.0532 | 0.0792 | 0.1185 | 0.1578 | −13% |
| Cu–Cu | 3.092 | 1 | 0.0057 | 0.0124 | 0.0230 | 0.0339 | 0.0505 | 0.0672 | −2% |
| Cu–Cu | 3.097 | 1 | 0.0075 | 0.0194 | 0.0369 | 0.0549 | 0.0819 | 0.1091 | −19% |
| Ga–Cu | 2.387 | 1 | 0.0024 | 0.0028 | 0.0040 | 0.0056 | 0.0081 | 0.0106 | 76% |
| Ga–Cu | 2.393 | 1 | 0.0023 | 0.0027 | 0.0040 | 0.0055 | 0.0080 | 0.0105 | 78% |
| Ga–Cu | 2.394 | 1 | 0.0023 | 0.0027 | 0.0039 | 0.0054 | 0.0078 | 0.0103 | 66% |
| Ga–Cu | 2.413 | 1 | 0.0025 | 0.0030 | 0.0045 | 0.0062 | 0.0090 | 0.0119 | 77% |
| Ga–Cu | 2.426 | 1 | 0.0024 | 0.0029 | 0.0042 | 0.0059 | 0.0085 | 0.0111 | 63% |
| Ga–Cu | 2.440 | 1 | 0.0025 | 0.0031 | 0.0047 | 0.0066 | 0.0096 | 0.0126 | 67% |
| Ga–Cu | 2.453 | 1 | 0.0026 | 0.0031 | 0.0048 | 0.0067 | 0.0097 | 0.0128 | 62% |
| Ga–Cu | 2.454 | 1 | 0.0027 | 0.0034 | 0.0053 | 0.0075 | 0.0109 | 0.0143 | 69% |
| Ga–Cu | 2.465 | 1 | 0.0027 | 0.0033 | 0.0050 | 0.0070 | 0.0102 | 0.0134 | 68% |
| Ga–Cu | 2.472 | 1 | 0.0028 | 0.0037 | 0.0059 | 0.0083 | 0.0121 | 0.0160 | 69% |
| Ga–Cu | 2.482 | 1 | 0.0029 | 0.0036 | 0.0057 | 0.0080 | 0.0117 | 0.0155 | 74% |
| Ga–Cu | 2.486 | 1 | 0.0031 | 0.0047 | 0.0078 | 0.0112 | 0.0165 | 0.0219 | 79% |
| Ga–Cu | 2.491 | 1 | 0.0028 | 0.0039 | 0.0062 | 0.0088 | 0.0129 | 0.0170 | 59% |
| Ga–Cu | 2.492 | 1 | 0.0028 | 0.0036 | 0.0056 | 0.0080 | 0.0116 | 0.0154 | 60% |
| Ga–Cu | 2.503 | 1 | 0.0029 | 0.0037 | 0.0059 | 0.0083 | 0.0121 | 0.0160 | 70% |
| Ga–Cu | 2.505 | 1 | 0.0028 | 0.0035 | 0.0054 | 0.0076 | 0.0111 | 0.0147 | 56% |
| Ga–Cu | 2.507 | 1 | 0.0028 | 0.0036 | 0.0057 | 0.0081 | 0.0118 | 0.0155 | 56% |
| Ga–Cu | 2.517 | 1 | 0.0028 | 0.0037 | 0.0058 | 0.0082 | 0.0120 | 0.0159 | 53% |
| Ga–Cu | 2.522 | 1 | 0.0031 | 0.0040 | 0.0065 | 0.0092 | 0.0135 | 0.0179 | 67% |
| Ga–Cu | 2.524 | 1 | 0.0032 | 0.0042 | 0.0067 | 0.0096 | 0.0141 | 0.0187 | 72% |
| Ga–Cu | 2.530 | 1 | 0.0032 | 0.0044 | 0.0073 | 0.0104 | 0.0153 | 0.0202 | 62% |
| Ga–Cu | 2.543 | 1 | 0.0032 | 0.0046 | 0.0076 | 0.0109 | 0.0161 | 0.0213 | 64% |
| Ga–Cu | 2.546 | 1 | 0.0033 | 0.0047 | 0.0077 | 0.0111 | 0.0163 | 0.0216 | 65% |
| Ga–Cu | 2.549 | 1 | 0.0031 | 0.0042 | 0.0067 | 0.0096 | 0.0141 | 0.0186 | 54% |
| Ga–Cu | 2.561 | 1 | 0.0032 | 0.0045 | 0.0073 | 0.0105 | 0.0154 | 0.0204 | 53% |
| Ga–Cu | 2.574 | 1 | 0.0031 | 0.0043 | 0.0069 | 0.0099 | 0.0146 | 0.0193 | 48% |
| Ga–Cu | 2.594 | 1 | 0.0037 | 0.0057 | 0.0098 | 0.0142 | 0.0210 | 0.0278 | 60% |
| Ga–Cu | 2.603 | 1 | 0.0037 | 0.0055 | 0.0093 | 0.0135 | 0.0200 | 0.0264 | 59% |
| Ga–Cu | 2.615 | 1 | 0.0036 | 0.0052 | 0.0088 | 0.0127 | 0.0188 | 0.0249 | 57% |
| Ga–Cu | 2.617 | 1 | 0.0036 | 0.0053 | 0.0090 | 0.0129 | 0.0191 | 0.0253 | 72% |
| Ga–Cu | 2.620 | 1 | 0.0034 | 0.0051 | 0.0086 | 0.0124 | 0.0182 | 0.0242 | 43% |
| Ga–Cu | 2.627 | 1 | 0.0040 | 0.0062 | 0.0107 | 0.0156 | 0.0231 | 0.0307 | 63% |
| Ga–Cu | 2.630 | 1 | 0.0037 | 0.0055 | 0.0094 | 0.0136 | 0.0200 | 0.0265 | 48% |
| Ga–Cu | 2.651 | 1 | 0.0038 | 0.0063 | 0.0109 | 0.0159 | 0.0234 | 0.0311 | 44% |
| Ga–Cu | 2.657 | 1 | 0.0035 | 0.0050 | 0.0083 | 0.0120 | 0.0176 | 0.0234 | 50% |
| Ga–Cu | 2.660 | 1 | 0.0038 | 0.0061 | 0.0105 | 0.0153 | 0.0227 | 0.0301 | 40% |
| Ga–Cu | 2.663 | 1 | 0.0043 | 0.0076 | 0.0135 | 0.0197 | 0.0292 | 0.0388 | 40% |
| Ga–Cu | 2.689 | 1 | 0.0044 | 0.0081 | 0.0146 | 0.0214 | 0.0317 | 0.0421 | 37% |
| Ga–Cu | 2.771 | 1 | 0.0048 | 0.0095 | 0.0173 | 0.0255 | 0.0379 | 0.0503 | 30% |
| Ga–Cu | 2.828 | 1 | 0.0074 | 0.0198 | 0.0379 | 0.0563 | 0.0842 | 0.1121 | 4% |
| Ga–Cu | 2.869 | 1 | 0.0050 | 0.0104 | 0.0192 | 0.0283 | 0.0421 | 0.0560 | 6% |
| Ga–Cu | 2.895 | 1 | 0.0052 | 0.0112 | 0.0207 | 0.0306 | 0.0456 | 0.0606 | 3% |
| Ga–Cu | 2.933 | 1 | 0.0062 | 0.0144 | 0.0272 | 0.0403 | 0.0601 | 0.0800 | 9% |
| Ga–Cu | 2.987 | 1 | 0.0066 | 0.0171 | 0.0324 | 0.0482 | 0.0719 | 0.0957 | −6% |
| Ga–Cu | 3.054 | 1 | 0.0109 | 0.0366 | 0.0715 | 0.1067 | 0.1597 | 0.2128 | −25% |
| Ga–Cu | 3.119 | 1 | 0.0068 | 0.0170 | 0.0324 | 0.0480 | 0.0717 | 0.0955 | −5% |
| Ga–Cu | 3.158 | 1 | 0.0096 | 0.0290 | 0.0562 | 0.0838 | 0.1253 | 0.1669 | 7% |
| In–Cu | 2.649 | 1 | 0.0027 | 0.0036 | 0.0059 | 0.0085 | 0.0125 | 0.0165 | 66% |
| In–Cu | 2.682 | 1 | 0.0028 | 0.0040 | 0.0066 | 0.0095 | 0.0140 | 0.0185 | 71% |
| In–Cu | 2.685 | 1 | 0.0027 | 0.0038 | 0.0064 | 0.0092 | 0.0135 | 0.0178 | 68% |
| In–Cu | 2.708 | 1 | 0.0029 | 0.0042 | 0.0071 | 0.0103 | 0.0151 | 0.0200 | 64% |
| In–Cu | 2.710 | 1 | 0.0028 | 0.0039 | 0.0066 | 0.0094 | 0.0139 | 0.0184 | 59% |
| In–Cu | 2.712 | 1 | 0.0031 | 0.0045 | 0.0076 | 0.0110 | 0.0162 | 0.0214 | 58% |
| In–Cu | 2.760 | 1 | 0.0031 | 0.0047 | 0.0081 | 0.0117 | 0.0173 | 0.0229 | 57% |
| In–Cu | 2.777 | 1 | 0.0031 | 0.0048 | 0.0083 | 0.0120 | 0.0177 | 0.0235 | 52% |
| In–Cu | 2.793 | 1 | 0.0035 | 0.0058 | 0.0101 | 0.0148 | 0.0219 | 0.0291 | 57% |
| In–Cu | 2.809 | 1 | 0.0033 | 0.0053 | 0.0092 | 0.0134 | 0.0198 | 0.0262 | 46% |
| In–Cu | 2.817 | 1 | 0.0039 | 0.0068 | 0.0123 | 0.0180 | 0.0267 | 0.0355 | 54% |
| In–Cu | 2.822 | 1 | 0.0035 | 0.0059 | 0.0104 | 0.0152 | 0.0225 | 0.0298 | 49% |
| In–Cu | 2.825 | 1 | 0.0035 | 0.0061 | 0.0108 | 0.0157 | 0.0233 | 0.0310 | 44% |
| In–Cu | 2.839 | 1 | 0.0036 | 0.0059 | 0.0105 | 0.0154 | 0.0228 | 0.0303 | 47% |
| In–Cu | 2.896 | 1 | 0.0044 | 0.0085 | 0.0156 | 0.0229 | 0.0341 | 0.0454 | 39% |
| In–Cu | 2.903 | 1 | 0.0041 | 0.0077 | 0.0140 | 0.0206 | 0.0306 | 0.0406 | 36% |
| In–Cu | 2.908 | 1 | 0.0041 | 0.0081 | 0.0149 | 0.0219 | 0.0326 | 0.0434 | 28% |
| In–Cu | 2.908 | 1 | 0.0039 | 0.0071 | 0.0128 | 0.0188 | 0.0279 | 0.0371 | 41% |
| In–Cu | 2.909 | 1 | 0.0044 | 0.0090 | 0.0166 | 0.0245 | 0.0365 | 0.0485 | 34% |
| In–Cu | 2.912 | 1 | 0.0035 | 0.0058 | 0.0101 | 0.0148 | 0.0219 | 0.0291 | 45% |
| In–Cu | 2.929 | 1 | 0.0039 | 0.0068 | 0.0122 | 0.0179 | 0.0265 | 0.0353 | 48% |
| In–Cu | 2.947 | 1 | 0.0042 | 0.0079 | 0.0144 | 0.0212 | 0.0316 | 0.0420 | 32% |
| In–Cu | 2.951 | 1 | 0.0039 | 0.0070 | 0.0125 | 0.0184 | 0.0273 | 0.0363 | 28% |
| In–Cu | 2.958 | 1 | 0.0044 | 0.0085 | 0.0155 | 0.0229 | 0.0341 | 0.0453 | 45% |
| In–Cu | 2.960 | 1 | 0.0048 | 0.0108 | 0.0202 | 0.0298 | 0.0445 | 0.0592 | 18% |
| In–Cu | 2.971 | 1 | 0.0048 | 0.0100 | 0.0187 | 0.0276 | 0.0411 | 0.0547 | 26% |
| In–Cu | 2.992 | 1 | 0.0043 | 0.0091 | 0.0167 | 0.0247 | 0.0368 | 0.0489 | 27% |
| In–Cu | 3.151 | 1 | 0.0055 | 0.0131 | 0.0247 | 0.0367 | 0.0548 | 0.0729 | 10% |
| In–Cu | 3.531 | 1 | 0.0057 | 0.0144 | 0.0275 | 0.0408 | 0.0609 | 0.0811 | −10% |
| Ga–Ga | 2.654 | 1 | 0.0031 | 0.0041 | 0.0067 | 0.0096 | 0.0141 | 0.0186 | 76% |
| Ga–Ga | 2.737 | 1 | 0.0035 | 0.0050 | 0.0084 | 0.0121 | 0.0179 | 0.0237 | 55% |
| Ga–Ga | 2.753 | 1 | 0.0035 | 0.0056 | 0.0096 | 0.0139 | 0.0205 | 0.0272 | 65% |
| Ga–Ga | 2.795 | 1 | 0.0039 | 0.0066 | 0.0115 | 0.0168 | 0.0249 | 0.0331 | 51% |
| Ga–Ga | 2.943 | 1 | 0.0041 | 0.0074 | 0.0132 | 0.0194 | 0.0287 | 0.0382 | 37% |
| Ga–Ga | 2.982 | 1 | 0.0043 | 0.0078 | 0.0140 | 0.0205 | 0.0305 | 0.0405 | 43% |
| Ga–Ga | 3.090 | 1 | 0.0054 | 0.0119 | 0.0223 | 0.0329 | 0.0491 | 0.0653 | 10% |
| Ga–Ga | 3.097 | 1 | 0.0050 | 0.0100 | 0.0184 | 0.0271 | 0.0403 | 0.0536 | 20% |
| In–Ga | 2.769 | 1 | 0.0027 | 0.0040 | 0.0067 | 0.0097 | 0.0142 | 0.0189 | 74% |
| In–Ga | 2.804 | 1 | 0.0028 | 0.0041 | 0.0070 | 0.0101 | 0.0149 | 0.0198 | 68% |
| In–Ga | 2.826 | 1 | 0.0029 | 0.0046 | 0.0079 | 0.0115 | 0.0170 | 0.0226 | 65% |
| In–Ga | 2.852 | 1 | 0.0030 | 0.0046 | 0.0078 | 0.0114 | 0.0168 | 0.0223 | 65% |
| In–Ga | 2.858 | 1 | 0.0032 | 0.0052 | 0.0091 | 0.0133 | 0.0197 | 0.0262 | 69% |
| In–Ga | 2.890 | 1 | 0.0030 | 0.0046 | 0.0080 | 0.0116 | 0.0171 | 0.0227 | 55% |
| In–Ga | 2.916 | 1 | 0.0030 | 0.0048 | 0.0082 | 0.0120 | 0.0177 | 0.0235 | 61% |
| In–Ga | 2.933 | 1 | 0.0033 | 0.0052 | 0.0090 | 0.0132 | 0.0195 | 0.0259 | 49% |
| In–Ga | 2.944 | 1 | 0.0034 | 0.0056 | 0.0098 | 0.0143 | 0.0212 | 0.0282 | 47% |
| In–Ga | 2.959 | 1 | 0.0032 | 0.0053 | 0.0093 | 0.0135 | 0.0200 | 0.0266 | 46% |
| In–Ga | 2.973 | 1 | 0.0034 | 0.0060 | 0.0107 | 0.0157 | 0.0233 | 0.0309 | 51% |
| In–Ga | 2.978 | 1 | 0.0040 | 0.0074 | 0.0135 | 0.0199 | 0.0295 | 0.0393 | 48% |
| In–Ga | 3.011 | 1 | 0.0034 | 0.0058 | 0.0103 | 0.0151 | 0.0224 | 0.0298 | 48% |
| In–Ga | 3.018 | 1 | 0.0036 | 0.0061 | 0.0109 | 0.0160 | 0.0238 | 0.0315 | 48% |
| In–Ga | 3.037 | 1 | 0.0040 | 0.0070 | 0.0127 | 0.0187 | 0.0277 | 0.0369 | 42% |
| In–Ga | 3.056 | 1 | 0.0040 | 0.0075 | 0.0137 | 0.0201 | 0.0299 | 0.0397 | 46% |
| In–Ga | 3.105 | 1 | 0.0038 | 0.0070 | 0.0126 | 0.0185 | 0.0275 | 0.0366 | 43% |
| In–Ga | 3.105 | 1 | 0.0042 | 0.0084 | 0.0155 | 0.0229 | 0.0341 | 0.0454 | 28% |
| In–Ga | 3.121 | 1 | 0.0039 | 0.0079 | 0.0146 | 0.0215 | 0.0319 | 0.0425 | 30% |
| In–Ga | 3.130 | 1 | 0.0040 | 0.0078 | 0.0143 | 0.0211 | 0.0313 | 0.0417 | 39% |
| In–Ga | 3.144 | 1 | 0.0036 | 0.0067 | 0.0121 | 0.0177 | 0.0263 | 0.0350 | 30% |
| In–Ga | 3.176 | 1 | 0.0038 | 0.0069 | 0.0125 | 0.0183 | 0.0273 | 0.0362 | 36% |
| In–Ga | 3.221 | 1 | 0.0040 | 0.0085 | 0.0158 | 0.0233 | 0.0347 | 0.0461 | 30% |
| In–Ga | 3.255 | 1 | 0.0039 | 0.0077 | 0.0140 | 0.0207 | 0.0308 | 0.0409 | 29% |
| In–Ga | 3.332 | 1 | 0.0047 | 0.0104 | 0.0194 | 0.0287 | 0.0428 | 0.0570 | 21% |
| In–Ga | 3.468 | 1 | 0.0050 | 0.0111 | 0.0208 | 0.0308 | 0.0460 | 0.0612 | 14% |
| In–Ga | 3.535 | 1 | 0.0046 | 0.0101 | 0.0190 | 0.0281 | 0.0419 | 0.0557 | 18% |
| In–Ga | 3.646 | 1 | 0.0044 | 0.0101 | 0.0190 | 0.0281 | 0.0419 | 0.0557 | 6% |
| In–Ga | 3.654 | 1 | 0.0066 | 0.0174 | 0.0335 | 0.0499 | 0.0746 | 0.0993 | 8% |
| In–Ga | 3.702 | 1 | 0.0059 | 0.0152 | 0.0291 | 0.0433 | 0.0647 | 0.0862 | 18% |
| In–Ga | 3.721 | 1 | 0.0040 | 0.0078 | 0.0142 | 0.0210 | 0.0312 | 0.0415 | 22% |
| In–In | 2.910 | 1 | 0.0023 | 0.0034 | 0.0058 | 0.0084 | 0.0124 | 0.0164 | 71% |
| In–In | 2.953 | 1 | 0.0024 | 0.0038 | 0.0065 | 0.0095 | 0.0141 | 0.0187 | 60% |
| In–In | 2.996 | 1 | 0.0026 | 0.0044 | 0.0078 | 0.0114 | 0.0169 | 0.0224 | 62% |
| In–In | 3.001 | 1 | 0.0027 | 0.0049 | 0.0087 | 0.0128 | 0.0190 | 0.0253 | 61% |
| In–In | 3.014 | 1 | 0.0027 | 0.0046 | 0.0083 | 0.0121 | 0.0180 | 0.0239 | 60% |
| In–In | 3.058 | 1 | 0.0029 | 0.0051 | 0.0091 | 0.0134 | 0.0199 | 0.0265 | 53% |
| In–In | 3.060 | 1 | 0.0028 | 0.0051 | 0.0093 | 0.0136 | 0.0202 | 0.0269 | 55% |
| In–In | 3.089 | 1 | 0.0032 | 0.0063 | 0.0117 | 0.0173 | 0.0257 | 0.0342 | 59% |
| In–In | 3.119 | 1 | 0.0034 | 0.0066 | 0.0123 | 0.0181 | 0.0270 | 0.0359 | 61% |
| In–In | 3.152 | 1 | 0.0031 | 0.0058 | 0.0106 | 0.0155 | 0.0231 | 0.0307 | 50% |
| In–In | 3.339 | 1 | 0.0037 | 0.0080 | 0.0150 | 0.0222 | 0.0331 | 0.0440 | 31% |

Where a shell is narrow, a measurement sees its thermal σ² and the static variance of its lengths added together. By kind, and split at any gap of over 0.2 Å, these are:

| Pair | Contacts in the primitive cell | Mean length (Å) | Static variance (Å²) | Thermal σ² at 20 K (Å²) | At 300 K | Range of lengths (Å) | Range of σ² at 300 K |
| --- | --- | --- | --- | --- | --- | --- | --- |
| Li–C | 35 | 2.297 | 0.0155 | 0.0111 | 0.0197 | 2.083 to 2.709 | 0.0087 to 0.0494 |
| Na–Li | 21 | 3.103 | 0.0557 | 0.0119 | 0.0272 | 2.751 to 3.566 | 0.0203 to 0.0490 |
| Li–Cu from 2.86 Å | 2 | 2.891 | 0.0008 | 0.0125 | 0.0339 | 2.864 to 2.919 | 0.0303 to 0.0376 |
| Li–Cu from 3.38 Å | 1 | 3.384 | 0.0000 | 0.0122 | 0.0397 | 3.384 to 3.384 | 0.0397 to 0.0397 |
| Li–Cu from 3.75 Å | 1 | 3.747 | 0.0000 | 0.0189 | 0.0785 | 3.747 to 3.747 | 0.0785 to 0.0785 |
| Li–Ga | 6 | 2.847 | 0.0094 | 0.0106 | 0.0250 | 2.743 to 3.004 | 0.0188 to 0.0377 |
| Li–In | 6 | 3.065 | 0.0286 | 0.0118 | 0.0312 | 2.888 to 3.375 | 0.0164 to 0.0488 |
| C–C | 6 | 1.258 | 0.0000 | 0.0015 | 0.0015 | 1.257 to 1.261 | 0.0015 to 0.0015 |
| Na–C | 35 | 2.731 | 0.0170 | 0.0108 | 0.0320 | 2.534 to 3.085 | 0.0145 to 0.0886 |
| Na–Cu | 2 | 3.062 | 0.0022 | 0.0070 | 0.0245 | 3.016 to 3.109 | 0.0208 to 0.0281 |
| Na–Ga from 3.04 Å | 2 | 3.136 | 0.0092 | 0.0064 | 0.0231 | 3.040 to 3.232 | 0.0156 to 0.0305 |
| Na–Ga from 3.45 Å | 4 | 3.568 | 0.0094 | 0.0091 | 0.0442 | 3.448 to 3.714 | 0.0365 to 0.0555 |
| Na–In | 25 | 3.459 | 0.0676 | 0.0077 | 0.0340 | 3.150 to 4.113 | 0.0154 to 0.0641 |
| Cu–Cu | 29 | 2.652 | 0.0333 | 0.0041 | 0.0188 | 2.451 to 3.097 | 0.0071 to 0.0792 |
| Ga–Cu | 47 | 2.614 | 0.0365 | 0.0039 | 0.0183 | 2.387 to 3.158 | 0.0054 to 0.1067 |
| In–Cu from 2.65 Å | 28 | 2.853 | 0.0132 | 0.0037 | 0.0177 | 2.649 to 3.151 | 0.0085 to 0.0367 |
| In–Cu from 3.53 Å | 1 | 3.531 | 0.0000 | 0.0057 | 0.0408 | 3.531 to 3.531 | 0.0408 to 0.0408 |
| Ga–Ga | 8 | 2.881 | 0.0251 | 0.0041 | 0.0190 | 2.654 to 3.097 | 0.0096 to 0.0329 |
| In–Ga | 31 | 3.134 | 0.0754 | 0.0038 | 0.0200 | 2.769 to 3.721 | 0.0097 to 0.0499 |
| In–In | 11 | 3.063 | 0.0122 | 0.0029 | 0.0140 | 2.910 to 3.339 | 0.0084 to 0.0222 |

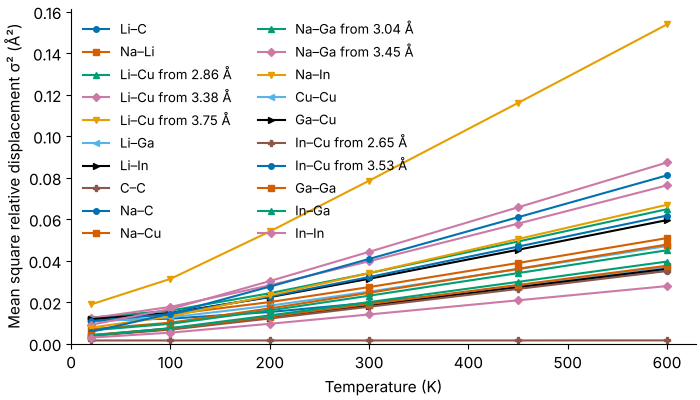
The mean σ² of each kind of near contact in F1. A stiff bond has a small value that rises slowly.

#### Pair distribution

Every pair within 13.5 Å adds a Gaussian of variance σ² at its distance. With ρᵢⱼ(r) the pairs of two elements per Å and per atom, each counted from both of its atoms, ρ the atoms per Å³ and w an element's weight, G(r) = Σ wᵢ·wⱼ·ρᵢⱼ(r)/(⟨w⟩²·r) − 4πr·ρ. Here ρ = 1/16.911. For X-rays w is taken as the atomic number, and for neutrons it is the natural element's scattering length in pymatgen's table. That length is negative for Li, whose pairs with the other elements give negative peaks. At 300 K, in 1/Å²:

| r (Å) | X-rays | neutrons |
| --- | --- | --- |
| 1.20 | −0.85 | 0.16 |
| 1.30 | −0.89 | 0.70 |
| 1.40 | −1.04 | −1.04 |
| 1.50 | −1.11 | −1.11 |
| 1.60 | −1.19 | −1.19 |
| 1.70 | −1.26 | −1.26 |
| 1.80 | −1.34 | −1.34 |
| 1.90 | −1.41 | −1.45 |
| 2.00 | −1.47 | −1.66 |
| 2.10 | −1.52 | −1.99 |
| 2.20 | −1.52 | −2.19 |
| 2.30 | −0.85 | −1.27 |
| 2.40 | 1.51 | 2.01 |
| 2.50 | 3.53 | 4.84 |
| 2.60 | 3.78 | 4.70 |
| 2.70 | 3.66 | 3.20 |
| 2.80 | 3.93 | 1.96 |
| 2.90 | 4.38 | 1.17 |
| 3.00 | 4.02 | 0.51 |
| 3.10 | 2.62 | −0.17 |
| 3.20 | 1.05 | −0.75 |
| 3.30 | −0.10 | −1.05 |
| 3.40 | −0.78 | −0.99 |
| 3.50 | −1.14 | −0.77 |
| 3.60 | −1.33 | −0.65 |
| 3.70 | −1.43 | −0.69 |
| 3.80 | −1.43 | −0.72 |
| 3.90 | −1.25 | −0.52 |
| 4.00 | −0.85 | −0.08 |
| 4.10 | −0.37 | 0.43 |
| 4.20 | 0.02 | 0.73 |
| 4.30 | 0.50 | 0.84 |
| 4.40 | 1.35 | 1.08 |
| 4.50 | 2.42 | 1.49 |
| 4.60 | 3.18 | 1.82 |
| 4.70 | 3.38 | 1.95 |
| 4.80 | 3.20 | 1.84 |
| 4.90 | 2.82 | 1.53 |
| 5.00 | 2.20 | 1.01 |
| 5.10 | 1.39 | 0.33 |
| 5.20 | 0.74 | −0.26 |
| 5.30 | 0.36 | −0.63 |
| 5.40 | 0.11 | −0.92 |
| 5.50 | −0.15 | −1.21 |
| 5.60 | −0.40 | −1.47 |
| 5.70 | −0.63 | −1.65 |
| 5.80 | −0.83 | −1.72 |
| 5.90 | −0.85 | −1.62 |
| 6.00 | −0.64 | −1.28 |
| 6.10 | −0.20 | −0.62 |
| 6.20 | 0.46 | 0.34 |
| 6.30 | 1.12 | 1.25 |
| 6.40 | 1.36 | 1.56 |
| 6.50 | 1.24 | 1.25 |
| 6.60 | 1.16 | 0.79 |
| 6.70 | 1.25 | 0.48 |
| 6.80 | 1.43 | 0.40 |
| 6.90 | 1.58 | 0.46 |
| 7.00 | 1.64 | 0.50 |
| 7.10 | 1.59 | 0.43 |
| 7.20 | 1.38 | 0.25 |
| 7.30 | 0.98 | −0.01 |
| 7.40 | 0.46 | −0.27 |
| 7.50 | −0.07 | −0.46 |
| 7.60 | −0.49 | −0.60 |
| 7.70 | −0.73 | −0.68 |
| 7.80 | −0.85 | −0.73 |
| 7.90 | −0.95 | −0.84 |
| 8.00 | −0.96 | −0.94 |

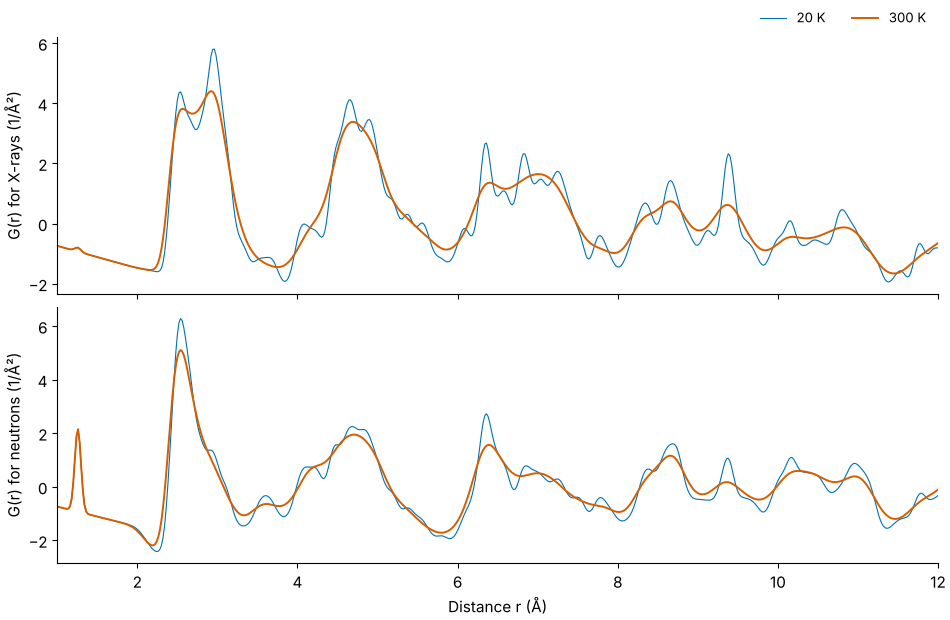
The reduced pair distribution function of F1 at 20 and 300 K, weighted for X-rays and for neutrons. The peaks' widths come from harmonic vibration alone, with no instrument's blur.

#### Kinetic energies and isotopes

An atom's kinetic energy K is half of its share of every mode's energy, and its mean force constant is its mass times its mean square angular frequency. K exceeds the classical 3kT/2 by an amount that, when hot, goes as the force constant over the mass, so among one element's sites the stiffest draws the heavy isotopes most. Modes too soft to count elsewhere are given their classical energy here. For a nominal isotope one unit heavier than the element's mean mass m, whether or not it has one, ln β = (K/kT − 3/2)/(m + 1), to first order in the mass. For the first site below at 300 K that is (48.194/25.852 − 1.5)/(6.94 + 1) = 45.87×10⁻³. Between two phases at equilibrium the difference of their 1000 ln β is the vibrational part of the fractionation, per thousand. In the heaviest elements the nucleus's size matters more.

| Element | Atoms | Nearest neighbour (Å) | K at 20 K (meV) | K at 300 K | K at 600 K | Force constant (N/m) | 1000 ln β at 300 K | At 600 K |
| --- | --- | --- | --- | --- | --- | --- | --- | --- |
| Li | 1 | 2.211 | 32.996 | 48.194 | 82.465 | 55 | 45.87 | 11.96 |
| Li | 1 | 2.083 | 27.124 | 46.038 | 81.371 | 43 | 35.37 | 9.29 |
| Li | 1 | 2.128 | 25.019 | 44.973 | 80.785 | 36 | 30.18 | 7.86 |
| Li | 1 | 2.208 | 33.524 | 48.488 | 82.626 | 57 | 47.30 | 12.35 |
| Li | 1 | 2.214 | 31.698 | 47.569 | 82.130 | 51 | 42.83 | 11.14 |
| Li | 1 | 2.213 | 32.990 | 48.250 | 82.499 | 55 | 46.14 | 12.04 |
| Li | 1 | 2.177 | 26.834 | 45.331 | 80.945 | 38 | 31.93 | 8.26 |
| Li | 1 | 2.208 | 32.088 | 47.739 | 82.221 | 52 | 43.66 | 11.36 |
| Li | 1 | 2.149 | 30.579 | 47.456 | 82.104 | 51 | 42.28 | 11.08 |
| C | 1 | 1.258 | 47.213 | 65.177 | 96.277 | 452 | 78.48 | 27.83 |
| C | 1 | 1.258 | 44.912 | 64.565 | 96.061 | 450 | 76.67 | 27.51 |
| C | 1 | 1.257 | 49.232 | 65.992 | 96.799 | 464 | 80.91 | 28.60 |
| C | 1 | 1.257 | 48.156 | 65.502 | 96.505 | 458 | 79.45 | 28.17 |
| C | 1 | 1.261 | 46.538 | 64.654 | 95.933 | 443 | 76.93 | 27.32 |
| C | 1 | 1.261 | 46.047 | 64.487 | 95.845 | 441 | 76.43 | 27.19 |
| C | 1 | 1.257 | 50.022 | 66.339 | 96.940 | 466 | 81.94 | 28.81 |
| C | 1 | 1.257 | 48.299 | 65.684 | 96.624 | 460 | 79.99 | 28.34 |
| C | 1 | 1.258 | 48.174 | 65.414 | 96.420 | 455 | 79.19 | 28.04 |
| C | 1 | 1.258 | 48.085 | 65.382 | 96.420 | 455 | 79.09 | 28.04 |
| C | 1 | 1.259 | 49.624 | 66.077 | 96.771 | 461 | 81.16 | 28.56 |
| C | 1 | 1.259 | 48.136 | 65.231 | 96.237 | 449 | 78.65 | 27.77 |
| Na | 1 | 2.542 | 11.957 | 40.145 | 78.245 | 25 | 2.20 | 0.56 |
| Na | 1 | 2.681 | 11.997 | 40.253 | 78.303 | 27 | 2.38 | 0.60 |
| Na | 1 | 2.618 | 14.884 | 40.861 | 78.610 | 39 | 3.36 | 0.85 |
| Na | 1 | 2.534 | 13.809 | 40.681 | 78.521 | 35 | 3.07 | 0.78 |
| Na | 1 | 2.639 | 13.764 | 40.592 | 78.475 | 34 | 2.93 | 0.74 |
| Na | 1 | 2.663 | 11.067 | 39.926 | 78.134 | 21 | 1.85 | 0.47 |
| Na | 1 | 2.649 | 12.792 | 40.451 | 78.405 | 31 | 2.70 | 0.68 |
| Na | 1 | 2.581 | 15.261 | 40.988 | 78.676 | 41 | 3.56 | 0.90 |
| Na | 1 | 2.623 | 12.137 | 40.157 | 78.251 | 25 | 2.22 | 0.56 |
| Cu | 1 | 2.393 | 13.362 | 40.619 | 78.487 | 94 | 1.10 | 0.28 |
| Cu | 1 | 2.503 | 13.541 | 40.531 | 78.441 | 89 | 1.05 | 0.27 |
| Cu | 1 | 2.505 | 14.225 | 40.693 | 78.523 | 98 | 1.15 | 0.29 |
| Cu | 1 | 2.465 | 12.421 | 40.264 | 78.305 | 76 | 0.89 | 0.22 |
| Cu | 1 | 2.394 | 13.131 | 40.584 | 78.470 | 92 | 1.08 | 0.27 |
| Cu | 1 | 2.440 | 13.963 | 40.675 | 78.515 | 97 | 1.14 | 0.29 |
| Cu | 1 | 2.387 | 13.458 | 40.572 | 78.463 | 92 | 1.08 | 0.27 |
| Cu | 1 | 2.465 | 12.103 | 40.236 | 78.292 | 74 | 0.87 | 0.22 |
| Cu | 1 | 2.426 | 14.694 | 40.952 | 78.657 | 111 | 1.30 | 0.33 |
| Cu | 1 | 2.453 | 13.778 | 40.639 | 78.496 | 95 | 1.12 | 0.28 |
| Cu | 1 | 2.486 | 11.682 | 40.182 | 78.264 | 72 | 0.84 | 0.21 |
| Cu | 1 | 2.521 | 13.147 | 40.448 | 78.399 | 85 | 1.00 | 0.25 |
| Ga | 1 | 2.486 | 10.809 | 39.996 | 78.170 | 68 | 0.67 | 0.17 |
| Ga | 1 | 2.413 | 10.754 | 40.053 | 78.200 | 71 | 0.70 | 0.18 |
| Ga | 1 | 2.543 | 10.983 | 39.964 | 78.153 | 66 | 0.65 | 0.16 |
| Ga | 1 | 2.482 | 12.343 | 40.260 | 78.303 | 83 | 0.81 | 0.20 |
| Ga | 1 | 2.393 | 14.958 | 41.009 | 78.686 | 125 | 1.22 | 0.31 |
| Ga | 1 | 2.394 | 15.180 | 41.085 | 78.726 | 130 | 1.26 | 0.32 |
| Ga | 1 | 2.387 | 11.838 | 40.291 | 78.322 | 85 | 0.83 | 0.21 |
| Ga | 1 | 2.440 | 13.718 | 40.649 | 78.502 | 105 | 1.02 | 0.26 |
| Ga | 1 | 2.615 | 10.783 | 39.907 | 78.125 | 63 | 0.62 | 0.16 |
| In | 1 | 2.712 | 9.260 | 39.617 | 77.978 | 77 | 0.28 | 0.07 |
| In | 1 | 2.710 | 9.087 | 39.591 | 77.965 | 75 | 0.27 | 0.07 |
| In | 1 | 2.682 | 9.385 | 39.654 | 77.997 | 80 | 0.29 | 0.07 |
| In | 1 | 2.804 | 7.680 | 39.387 | 77.862 | 56 | 0.20 | 0.05 |
| In | 1 | 2.769 | 8.249 | 39.485 | 77.911 | 65 | 0.24 | 0.06 |
| In | 1 | 2.649 | 8.903 | 39.566 | 77.952 | 72 | 0.26 | 0.07 |
| In | 1 | 2.685 | 8.992 | 39.562 | 77.950 | 72 | 0.26 | 0.07 |
| In | 1 | 2.817 | 8.748 | 39.546 | 77.942 | 70 | 0.26 | 0.06 |
| In | 1 | 2.826 | 7.851 | 39.423 | 77.880 | 59 | 0.22 | 0.05 |

### Limits

As a test, six supercells were drawn from the harmonic phonons' own distribution of displacements, with zero-point motion. This is the rms force that the harmonic constants miss in them, as a share of the whole, at the first of 100, 300 and 600 K where it passes 40%. The test's supercell is smaller than the phonons', and has harmonic constants of its own. A large share need not shift an element's mean frequency much.

| T (K) | All atoms of F1 | Li | C | Na | Cu | Ga | In |
| --- | --- | --- | --- | --- | --- | --- | --- |
| 100 | 41% | 27% | 42% | 32% | 21% | 20% | 21% |

The motion is harmonic, so the peaks are symmetric. These values have no error bar of their own. In F1 41% of the rms force at 100 K isn't harmonic, so its values at that temperature and above are rough. No separate long-range electric term is added to the phonons, so the splitting of longitudinal from transverse optical modes is missing at Γ and rough near it. The Li–C shell has no clear end, as the next distance after 2.709 Å is 2.860 Å. The Na–Li shell has no clear end, as the next distance after 3.566 Å is 3.704 Å. The Na–C shell has no clear end, as the next distance after 3.085 Å is 3.271 Å. The Cu–Cu shell has no clear end, as the next distance after 3.097 Å is 3.315 Å. Neutrons are strongly absorbed by natural In, and that absorption is left out.

## Optical properties of Na3Li3In3Ga3Cu4C4 in polymorph F1

Values are for ordering F1-1 (P1) alone. It stands for 99% of this polymorph's weight at 300 K, which includes any orderings that have no DFT of their own.

#### Set-up

The cell has 60 atoms, and these vectors in Å, which fix the axes x, y and z and all fractional coordinates: a₁ = (6.3100, 0.0031, -0.0037); a₂ = (-1.9647, 9.1039, 0.0038); a₃ = (-2.4203, -1.2233, 17.2504). The ground state is that of r²SCAN+rVV10 in VASP, at 600 eV on a 6×4×2 mesh, with 504 valence electrons.

```
       N       E                     dE             d eps       ncg     rms          rms(c)
DAV:   1    -0.612881794392E+03   -0.61288E+03   -0.13036E+01 27256   0.259E+01    0.125E+01
DAV:   2    -0.612699188873E+03    0.18261E+00   -0.97105E+00 28912   0.355E+01    0.853E+00
DAV:   3    -0.612138295118E+03    0.56089E+00   -0.24441E+00 29912   0.213E+01    0.259E+00
DAV:   4    -0.612134168782E+03    0.41263E-02   -0.54498E-01 31888   0.708E+00    0.212E+00
DAV:   5    -0.612148387648E+03   -0.14219E-01   -0.22031E-01 33512   0.307E+00    0.154E+00
DAV:   6    -0.612148834767E+03   -0.44712E-03   -0.71719E-02 28504   0.361E+00    0.963E-01
DAV:   7    -0.612149211125E+03   -0.37636E-03   -0.28033E-02 32272   0.234E+00    0.543E-01
DAV:   8    -0.612148446889E+03    0.76424E-03   -0.15610E-02 30824   0.152E+00    0.336E-01
DAV:   9    -0.612148647001E+03   -0.20011E-03   -0.65829E-03 32664   0.617E-01    0.253E-01
DAV:  10    -0.612148611090E+03    0.35911E-04   -0.19547E-03 31040   0.488E-01    0.130E-01
DAV:  11    -0.612148603769E+03    0.73205E-05   -0.70664E-04 27808   0.233E-01    0.788E-02
DAV:  12    -0.612148562090E+03    0.41680E-04   -0.19363E-04 21480   0.175E-01    0.642E-02
DAV:  13    -0.612148469549E+03    0.92540E-04   -0.65764E-05 15328   0.122E-01    0.302E-02
DAV:  14    -0.612148483782E+03   -0.14233E-04   -0.34819E-05 12768   0.972E-02
   1 F= -.61214848E+03 E0= -.61212870E+03  d E =-.395722E-01
```

Its density was then held while many empty bands were found on other meshes. ε₂ is the sum of the squared dipoles of all the vertical transitions at each energy, broadened by Gaussians of 0.2 eV, and ε₁ follows from it by the Kramers–Kronig relation. This treats electrons and holes as independent, so it has no excitons, no local fields and no transitions that need a phonon. These are the optical run's main settings.

```
ENCUT = 600
NBANDS = 530
ISMEAR = 0
SIGMA = 0.2
METAGGA = R2SCAN
LUSE_VDW = True
BPARAM = 11.95
CPARAM = 0.0093
ICHARG = 11
LOPTICS = True
OMEGAMAX = 120
NEDOS = 12001
CSHIFT = 0.01
```

#### Convergence

Bands cross the Fermi level, so there is no gap, and the free electrons screen light with a plasma energy ωp, which their velocities at the Fermi level set. The run has no spin. Magnetic order or a larger cell, which it doesn't allow, could open a gap. A run is complete up to its top band's lowest level, measured from the Fermi level, and VASP rounds the number of bands up to suit its processors.

On the 2×2×2 mesh VASP gives this tensor of ωp², in eV²:

```
 plasma frequency squared (from intraband transitions)
       0.000      -0.000      -0.000
      -0.000       0.000      -0.000
      -0.000      -0.000       0.000
```

On the 3×2×2 mesh VASP gives this tensor of ωp², in eV²:

```
 plasma frequency squared (from intraband transitions)
       6.902       0.978      -0.003
       0.978       5.497       0.000
      -0.003       0.000       0.000
```

On the 4×3×2 mesh VASP gives this tensor of ωp², in eV²:

```
 plasma frequency squared (from intraband transitions)
       7.162       2.217      -0.004
       2.217       3.247      -0.000
      -0.004      -0.000       0.001
```

| Mesh | Distinct points | Bands | Complete to (eV) | ωp² along x (eV²) | Along y | Along z |
| --- | --- | --- | --- | --- | --- | --- |
| 2×2×2 | 8 | 544 | 22.16 | 0.00 | 0.00 | 0.00 |
| 3×2×2 | 8 | 544 | 22.25 | 6.90 | 5.50 | 0.00 |
| 4×3×2 | 14 | 544 | 22.19 | 7.16 | 3.25 | 0.00 |

A metal's sums are rough, so the meshes are averaged. Symmetry cancels the velocity at every point of the 2×2×2 mesh, so its ωp² is left out of the mean, and it takes the others'. The free electrons add −ωp² / (ω (ω + iγ)) to the tensor, with an assumed damping γ of 0.1 eV. VASP's mean ωp² is 3.801 eV², whose root is 1.95 eV. That is rough, and its filling is smeared by 0.2 eV. The calculation of the carriers, which interpolates the bands to a far denser mesh, gave principal plasma energies of 0.059, 2.189 and 2.476 eV. Those are used from here on, along their own axes: 0.059 eV along (0.00, 0.00, 1.00), 2.189 eV along (0.10, 0.99, 0.00) and 2.476 eV along (0.99, -0.10, 0.00).

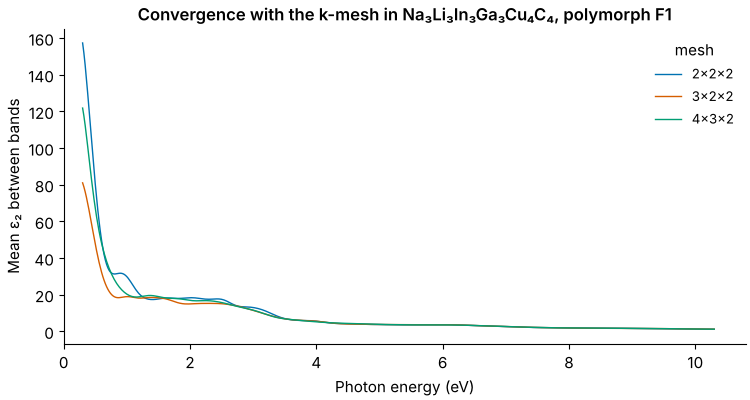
The mean ε₂ of transitions between bands on each k-mesh, as calculated, with no shift and no further smoothing.

#### The spectrum

 These are rows of VASP's imaginary part, every 0.1 eV and then every 0.5, on the 4×3×2 mesh, which has only the transitions between bands.

```
  frequency dependent IMAGINARY DIELECTRIC FUNCTION (independent particle, no local field effects) density-density
     E(ev)      X         Y         Z
    0.100000  127.517610  111.654460    0.330855
    0.200000  197.664410  172.553446    0.624413
    0.300000  195.031756  169.883886    0.850874
    0.400000  151.696116  132.251437    1.059821
    0.500000  108.785813   91.630533    1.313028
    0.600000   82.068947   60.785965    1.611668
    0.700000   65.595745   40.974286    2.009274
    0.800000   52.181542   30.430375    2.625662
    0.900000   41.060513   25.602365    3.517560
    1.000000   33.101302   23.261435    4.647739
    1.100000   28.288130   22.414123    5.989475
    1.200000   26.341752   22.694008    7.604029
    1.300000   25.719600   23.156589    9.466140
    1.400000   24.050850   23.108689   11.501170
    1.500000   20.626715   22.258680   14.071687
    1.600000   16.863380   20.417028   17.744424
    1.700000   14.260593   17.958142   21.982395
    1.800000   12.922367   15.713445   25.046610
    1.900000   12.104135   14.070440   26.178941
    2.000000   11.500978   12.798968   26.438630
    2.100000   11.490168   11.791401   26.783332
    2.200000   11.994014   11.293434   27.018683
    2.300000   12.163912   11.332731   26.707351
    2.400000   11.648688   11.462845   26.012926
    2.500000   10.931925   11.139414   25.213998
    2.600000   10.319898   10.280831   24.228416
    2.700000    9.667905    9.347598   23.120377
    2.800000    8.934393    8.684464   22.068530
    2.900000    8.310111    8.189350   20.906881
    3.000000    7.880642    7.711593   19.217566
    3.100000    7.516163    7.235814   16.897490
    3.200000    7.026069    6.690299   14.391975
    3.300000    6.388619    6.079907   12.257944
    3.400000    5.791645    5.596656   10.790490
    3.500000    5.373460    5.310382    9.893052
    3.600000    5.122542    5.104134    9.210272
    3.700000    4.975374    4.901545    8.506018
    3.800000    4.849378    4.702676    7.827150
    3.900000    4.679341    4.519433    7.262795
    4.000000    4.488861    4.386067    6.748222
    4.100000    4.352619    4.307959    6.227373
    4.200000    4.275358    4.217564    5.783286
    4.300000    4.198854    4.078830    5.506229
    4.400000    4.086543    3.946910    5.367812
    4.500000    3.939506    3.868611    5.258978
    4.600000    3.784803    3.813583    5.104524
    4.700000    3.663254    3.738576    4.898220
    4.800000    3.602327    3.653136    4.669940
    4.900000    3.598135    3.585638    4.455078
    5.000000    3.624046    3.541718    4.258421
    5.100000    3.656535    3.513841    4.069460
    5.200000    3.694140    3.489909    3.905512
    5.300000    3.744137    3.453756    3.774895
    5.400000    3.801687    3.400876    3.651654
    5.500000    3.858606    3.351148    3.527144
    5.600000    3.908846    3.342268    3.420700
    5.700000    3.939825    3.396648    3.335101
    5.800000    3.954984    3.486062    3.256659
    5.900000    3.975309    3.554366    3.182363
    6.000000    3.992786    3.576411    3.114483
    6.100000    3.980816    3.561610    3.056153
    6.200000    3.933053    3.514195    3.014737
    6.300000    3.848930    3.442352    2.982581
    6.400000    3.729032    3.363820    2.931625
    6.500000    3.586773    3.274887    2.851595
    6.600000    3.434177    3.166597    2.764249
    6.700000    3.279487    3.045470    2.689004
    6.800000    3.127061    2.912261    2.618610
    6.900000    2.973503    2.758516    2.530809
    7.000000    2.829105    2.593623    2.421387
    7.100000    2.710194    2.444663    2.312428
    7.200000    2.606784    2.331126    2.225600
    7.300000    2.494270    2.253910    2.162509
    7.400000    2.369644    2.196478    2.109921
    7.500000    2.252256    2.134728    2.056785
    7.600000    2.152245    2.057546    2.004386
    7.700000    2.070475    1.979352    1.962064
    7.800000    2.019245    1.926841    1.933584
    7.900000    2.000398    1.907275    1.912127
    8.000000    1.982216    1.899953    1.889225
    8.100000    1.936664    1.885900    1.860461
    8.200000    1.872594    1.864206    1.824359
    8.300000    1.811250    1.838753    1.785866
    8.400000    1.759999    1.813196    1.758639
    8.500000    1.715859    1.797329    1.748771
    8.600000    1.679213    1.798885    1.739017
    8.700000    1.654971    1.808627    1.713110
    8.800000    1.639746    1.805157    1.686708
    8.900000    1.624521    1.781851    1.681457
    9.000000    1.602541    1.758241    1.686650
    9.100000    1.569129    1.755538    1.673877
    9.200000    1.527870    1.767026    1.635143
    9.300000    1.486006    1.760159    1.586332
    9.400000    1.446087    1.712850    1.541415
    9.500000    1.406873    1.638031    1.502384
    9.600000    1.364806    1.560795    1.463430
    9.700000    1.322112    1.491921    1.421816
    9.800000    1.286072    1.433768    1.384027
    9.900000    1.256191    1.387699    1.347784
   10.000000    1.228644    1.351372    1.301978
   10.100000    1.204954    1.320551    1.250184
   10.200000    1.185616    1.292481    1.205358
   10.300000    1.167693    1.262321    1.170793
   10.500000    1.135145    1.183013    1.112034
   11.000000    1.017954    1.042074    1.059918
   11.500000    0.932375    0.940455    0.974957
   12.000000    0.824249    0.875323    0.859552
   12.500000    0.739876    0.808625    0.763496
   13.000000    0.668456    0.710283    0.686150
   13.500000    0.586317    0.630957    0.615786
   14.000000    0.545981    0.571774    0.577691
   14.500000    0.513075    0.505732    0.527775
   15.000000    0.506732    0.488746    0.518940
   15.500000    0.508852    0.498608    0.537613
   16.000000    0.495877    0.489983    0.521185
   16.500000    0.481630    0.463920    0.493820
   17.000000    0.444998    0.426081    0.468134
   17.500000    0.432988    0.405221    0.441039
   18.000000    0.418547    0.397152    0.441296
   18.500000    0.402630    0.402771    0.443728
   19.000000    0.380120    0.388642    0.423488
   19.500000    0.370663    0.388300    0.405462
   20.000000    0.376271    0.381818    0.399593
   20.500000    0.380718    0.380619    0.387990
   21.000000    0.361631    0.355469    0.354089
   21.500000    0.354708    0.354445    0.349810
   22.000000    0.349363    0.343455    0.348901
```

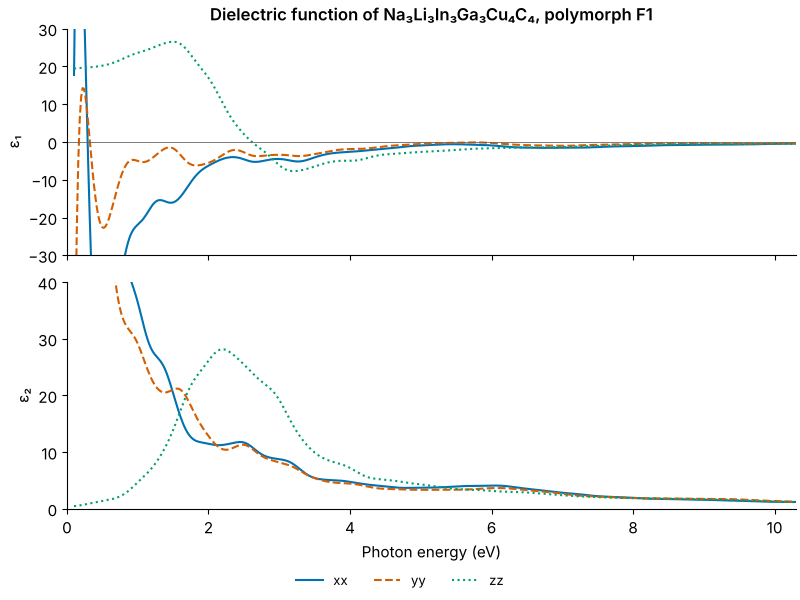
The real (top) and imaginary (bottom) diagonal parts of the dielectric tensor from independent transitions in r²SCAN+rVV10, with the free electrons' term. It is drawn from 0.1 eV, with the scales cut.

The table gives the tensor that results, in the axes above, each value as a mean over 0.02 eV. The complex index is n + ik = √ε, the absorption coefficient is α = 4πk/λ, and the reflectance face on is |(√ε − 1)/(√ε + 1)|². In the table n, k and α are those of the mean of the tensor's diagonal, and R is the mean over its three principal polarisations.

| Energy (eV) | ε₁ xx | ε₁ yy | ε₁ zz | ε₂ xx | ε₂ yy | ε₂ zz | n | k | α (1/µm) | R (%) |
| --- | --- | --- | --- | --- | --- | --- | --- | --- | --- | --- |
| 0.2 | 62.84 | 11.79 | 19.59 | 317.64 | 155.87 | 0.63 | 9.812 | 8.054 | 16.33 | 67.7 |
| 0.3 | -5.54 | 5.14 | 19.73 | 265.68 | 130.16 | 0.87 | 8.332 | 7.936 | 24.13 | 67.3 |
| 0.4 | -56.75 | -14.30 | 19.92 | 195.44 | 102.75 | 1.11 | 6.487 | 7.690 | 31.17 | 67.4 |
| 0.5 | -71.16 | -22.59 | 20.19 | 129.00 | 73.57 | 1.35 | 4.886 | 6.956 | 35.25 | 67.2 |
| 0.6 | -61.96 | -19.88 | 20.62 | 82.16 | 51.36 | 1.59 | 3.810 | 5.910 | 35.94 | 66.3 |
| 0.7 | -45.51 | -13.06 | 21.28 | 56.35 | 38.73 | 1.93 | 3.333 | 4.851 | 34.42 | 64.4 |
| 0.8 | -31.95 | -7.35 | 22.11 | 45.02 | 33.26 | 2.53 | 3.302 | 4.079 | 33.07 | 62.1 |
| 0.9 | -24.60 | -4.86 | 22.94 | 40.40 | 31.23 | 3.48 | 3.388 | 3.695 | 33.70 | 60.7 |
| 1.0 | -21.90 | -5.02 | 23.60 | 36.47 | 29.15 | 4.66 | 3.342 | 3.504 | 35.52 | 60.3 |
| 1.1 | -19.81 | -5.28 | 24.16 | 31.57 | 25.88 | 5.86 | 3.224 | 3.272 | 36.48 | 59.8 |
| 1.2 | -16.92 | -4.35 | 24.85 | 28.02 | 22.78 | 7.19 | 3.207 | 3.014 | 36.66 | 58.8 |
| 1.3 | -15.41 | -2.82 | 25.60 | 26.39 | 20.96 | 8.91 | 3.269 | 2.869 | 37.80 | 58.0 |
| 1.4 | -15.82 | -1.63 | 26.23 | 24.20 | 20.53 | 11.10 | 3.299 | 2.821 | 40.02 | 58.0 |
| 1.5 | -16.00 | -1.69 | 26.53 | 20.41 | 21.03 | 13.89 | 3.288 | 2.805 | 42.64 | 58.8 |
| 1.6 | -14.60 | -3.35 | 26.00 | 16.39 | 21.04 | 17.22 | 3.248 | 2.804 | 45.48 | 59.7 |
| 1.7 | -12.03 | -5.33 | 24.27 | 13.51 | 19.42 | 20.43 | 3.181 | 2.796 | 48.17 | 59.8 |
| 1.8 | -9.41 | -6.19 | 21.81 | 12.14 | 16.89 | 22.78 | 3.120 | 2.768 | 50.50 | 58.7 |
| 1.9 | -7.50 | -6.05 | 19.41 | 11.71 | 14.64 | 24.47 | 3.083 | 2.748 | 52.92 | 57.4 |
| 2.0 | -6.27 | -5.53 | 16.97 | 11.46 | 12.83 | 26.13 | 3.051 | 2.754 | 55.83 | 56.2 |
| 2.1 | -5.29 | -4.65 | 13.90 | 11.25 | 11.35 | 27.59 | 3.008 | 2.781 | 59.18 | 54.9 |
| 2.2 | -4.50 | -3.44 | 10.34 | 11.26 | 10.51 | 28.14 | 2.954 | 2.816 | 62.79 | 53.4 |
| 2.3 | -4.06 | -2.40 | 7.01 | 11.47 | 10.51 | 27.67 | 2.892 | 2.861 | 66.69 | 52.4 |
| 2.4 | -4.08 | -2.13 | 4.30 | 11.73 | 11.04 | 26.64 | 2.815 | 2.926 | 71.17 | 52.5 |
| 2.5 | -4.59 | -2.73 | 2.09 | 11.69 | 11.29 | 25.47 | 2.693 | 2.999 | 75.99 | 53.6 |
| 2.6 | -5.16 | -3.52 | 0.23 | 11.02 | 10.72 | 24.22 | 2.526 | 3.033 | 79.92 | 54.6 |
| 2.7 | -5.24 | -3.77 | -1.30 | 10.03 | 9.74 | 22.98 | 2.369 | 3.008 | 82.32 | 54.8 |
| 2.8 | -4.90 | -3.61 | -2.71 | 9.30 | 8.99 | 21.95 | 2.257 | 2.972 | 84.34 | 54.4 |
| 2.9 | -4.59 | -3.45 | -4.39 | 8.94 | 8.53 | 20.88 | 2.156 | 2.964 | 87.13 | 54.2 |
| 3.0 | -4.51 | -3.40 | -6.16 | 8.74 | 8.17 | 19.21 | 2.029 | 2.967 | 90.22 | 54.5 |
| 3.1 | -4.72 | -3.47 | -7.36 | 8.49 | 7.83 | 16.92 | 1.877 | 2.951 | 92.72 | 55.1 |
| 3.2 | -5.07 | -3.66 | -7.73 | 7.87 | 7.35 | 14.60 | 1.713 | 2.902 | 94.12 | 56.0 |
| 3.3 | -5.14 | -3.74 | -7.53 | 6.90 | 6.65 | 12.65 | 1.555 | 2.808 | 93.93 | 56.4 |
| 3.4 | -4.72 | -3.55 | -7.08 | 5.98 | 5.94 | 11.11 | 1.433 | 2.678 | 92.27 | 55.8 |
| 3.5 | -4.08 | -3.21 | -6.50 | 5.43 | 5.40 | 9.92 | 1.361 | 2.540 | 90.11 | 54.2 |
| 3.6 | -3.53 | -2.85 | -5.89 | 5.18 | 5.01 | 9.07 | 1.327 | 2.419 | 88.27 | 52.2 |
| 3.7 | -3.13 | -2.49 | -5.38 | 5.07 | 4.74 | 8.52 | 1.315 | 2.323 | 87.13 | 50.3 |
| 3.8 | -2.87 | -2.18 | -5.08 | 5.01 | 4.59 | 8.13 | 1.310 | 2.256 | 86.89 | 48.9 |
| 3.9 | -2.73 | -1.97 | -4.98 | 4.92 | 4.52 | 7.74 | 1.294 | 2.214 | 87.50 | 48.1 |
| 4.0 | -2.63 | -1.87 | -4.99 | 4.74 | 4.45 | 7.20 | 1.255 | 2.177 | 88.24 | 47.8 |
| 4.1 | -2.48 | -1.84 | -4.87 | 4.54 | 4.29 | 6.49 | 1.202 | 2.123 | 88.22 | 47.5 |
| 4.2 | -2.31 | -1.77 | -4.48 | 4.35 | 4.05 | 5.82 | 1.157 | 2.047 | 87.15 | 46.7 |
| 4.3 | -2.12 | -1.62 | -3.97 | 4.19 | 3.79 | 5.41 | 1.136 | 1.964 | 85.59 | 45.2 |
| 4.4 | -1.95 | -1.38 | -3.55 | 4.06 | 3.59 | 5.23 | 1.135 | 1.892 | 84.40 | 43.4 |
| 4.5 | -1.80 | -1.14 | -3.31 | 3.93 | 3.51 | 5.13 | 1.139 | 1.838 | 83.84 | 41.9 |
| 4.6 | -1.62 | -0.97 | -3.17 | 3.79 | 3.47 | 4.98 | 1.139 | 1.793 | 83.59 | 40.7 |
| 4.7 | -1.40 | -0.85 | -3.04 | 3.70 | 3.44 | 4.79 | 1.137 | 1.748 | 83.29 | 39.5 |
| 4.8 | -1.19 | -0.73 | -2.90 | 3.67 | 3.39 | 4.60 | 1.140 | 1.705 | 82.95 | 38.3 |
| 4.9 | -1.03 | -0.62 | -2.75 | 3.69 | 3.35 | 4.44 | 1.147 | 1.669 | 82.87 | 37.3 |
| 5.0 | -0.93 | -0.51 | -2.65 | 3.72 | 3.34 | 4.30 | 1.153 | 1.640 | 83.14 | 36.5 |
| 5.1 | -0.83 | -0.42 | -2.57 | 3.73 | 3.33 | 4.14 | 1.155 | 1.615 | 83.47 | 35.9 |
| 5.2 | -0.74 | -0.35 | -2.47 | 3.74 | 3.34 | 3.96 | 1.158 | 1.589 | 83.76 | 35.3 |
| 5.3 | -0.65 | -0.29 | -2.36 | 3.79 | 3.35 | 3.79 | 1.163 | 1.566 | 84.15 | 34.8 |
| 5.4 | -0.61 | -0.25 | -2.23 | 3.86 | 3.36 | 3.63 | 1.168 | 1.548 | 84.70 | 34.4 |
| 5.5 | -0.60 | -0.21 | -2.09 | 3.94 | 3.36 | 3.50 | 1.174 | 1.532 | 85.40 | 34.0 |
| 5.6 | -0.64 | -0.17 | -1.94 | 4.00 | 3.37 | 3.41 | 1.181 | 1.521 | 86.33 | 33.7 |
| 5.7 | -0.70 | -0.13 | -1.83 | 4.02 | 3.42 | 3.36 | 1.187 | 1.516 | 87.57 | 33.4 |
| 5.8 | -0.76 | -0.12 | -1.77 | 4.03 | 3.50 | 3.31 | 1.191 | 1.517 | 89.16 | 33.5 |
| 5.9 | -0.82 | -0.17 | -1.73 | 4.05 | 3.58 | 3.24 | 1.190 | 1.523 | 91.09 | 33.7 |
| 6.0 | -0.91 | -0.27 | -1.68 | 4.08 | 3.63 | 3.15 | 1.181 | 1.533 | 93.22 | 34.2 |
| 6.1 | -1.07 | -0.40 | -1.60 | 4.08 | 3.65 | 3.06 | 1.165 | 1.544 | 95.44 | 34.7 |
| 6.2 | -1.25 | -0.55 | -1.53 | 4.00 | 3.62 | 3.00 | 1.141 | 1.552 | 97.54 | 35.2 |
| 6.3 | -1.39 | -0.68 | -1.48 | 3.85 | 3.53 | 2.97 | 1.110 | 1.554 | 99.23 | 35.6 |
| 6.4 | -1.46 | -0.79 | -1.46 | 3.68 | 3.41 | 2.93 | 1.078 | 1.549 | 100.47 | 36.0 |
| 6.5 | -1.51 | -0.85 | -1.46 | 3.53 | 3.29 | 2.87 | 1.048 | 1.540 | 101.45 | 36.3 |
| 6.6 | -1.54 | -0.90 | -1.46 | 3.38 | 3.16 | 2.78 | 1.017 | 1.528 | 102.24 | 36.6 |
| 6.7 | -1.56 | -0.93 | -1.45 | 3.22 | 3.05 | 2.68 | 0.987 | 1.513 | 102.73 | 36.8 |
| 6.8 | -1.56 | -0.97 | -1.42 | 3.08 | 2.94 | 2.58 | 0.958 | 1.495 | 103.04 | 37.0 |
| 6.9 | -1.54 | -1.01 | -1.39 | 2.94 | 2.81 | 2.48 | 0.930 | 1.476 | 103.21 | 37.1 |
| 7.0 | -1.52 | -1.03 | -1.34 | 2.82 | 2.65 | 2.38 | 0.902 | 1.453 | 103.06 | 37.0 |
| 7.1 | -1.50 | -1.00 | -1.28 | 2.72 | 2.49 | 2.29 | 0.878 | 1.425 | 102.57 | 36.8 |
| 7.2 | -1.50 | -0.94 | -1.21 | 2.61 | 2.36 | 2.21 | 0.857 | 1.397 | 101.94 | 36.5 |
| 7.3 | -1.49 | -0.86 | -1.15 | 2.47 | 2.27 | 2.15 | 0.840 | 1.368 | 101.21 | 36.0 |
| 7.4 | -1.44 | -0.80 | -1.09 | 2.33 | 2.20 | 2.10 | 0.825 | 1.338 | 100.37 | 35.5 |
| 7.5 | -1.35 | -0.76 | -1.04 | 2.21 | 2.15 | 2.04 | 0.815 | 1.309 | 99.50 | 34.9 |
| 7.6 | -1.27 | -0.72 | -0.98 | 2.14 | 2.08 | 2.00 | 0.809 | 1.282 | 98.74 | 34.2 |
| 7.7 | -1.20 | -0.68 | -0.93 | 2.08 | 2.02 | 1.96 | 0.804 | 1.258 | 98.14 | 33.5 |
| 7.8 | -1.15 | -0.62 | -0.89 | 2.04 | 1.96 | 1.93 | 0.799 | 1.235 | 97.66 | 32.9 |
| 7.9 | -1.12 | -0.57 | -0.85 | 1.99 | 1.92 | 1.88 | 0.795 | 1.215 | 97.28 | 32.3 |
| 8.0 | -1.09 | -0.52 | -0.80 | 1.93 | 1.88 | 1.84 | 0.790 | 1.194 | 96.84 | 31.8 |
| 8.1 | -1.05 | -0.47 | -0.75 | 1.85 | 1.86 | 1.82 | 0.786 | 1.173 | 96.26 | 31.2 |
| 8.2 | -0.99 | -0.43 | -0.71 | 1.79 | 1.84 | 1.80 | 0.786 | 1.152 | 95.74 | 30.5 |
| 8.3 | -0.92 | -0.40 | -0.67 | 1.75 | 1.83 | 1.78 | 0.789 | 1.135 | 95.44 | 29.8 |
| 8.4 | -0.87 | -0.38 | -0.64 | 1.73 | 1.82 | 1.77 | 0.791 | 1.120 | 95.39 | 29.2 |
| 8.5 | -0.84 | -0.36 | -0.61 | 1.72 | 1.80 | 1.77 | 0.793 | 1.110 | 95.60 | 28.8 |
| 8.6 | -0.81 | -0.34 | -0.60 | 1.69 | 1.79 | 1.76 | 0.793 | 1.102 | 96.02 | 28.5 |
| 8.7 | -0.79 | -0.32 | -0.60 | 1.65 | 1.79 | 1.74 | 0.790 | 1.094 | 96.45 | 28.4 |
| 8.8 | -0.76 | -0.33 | -0.59 | 1.62 | 1.79 | 1.71 | 0.787 | 1.085 | 96.81 | 28.2 |
| 8.9 | -0.73 | -0.34 | -0.57 | 1.60 | 1.78 | 1.69 | 0.784 | 1.078 | 97.26 | 28.0 |
| 9.0 | -0.72 | -0.35 | -0.56 | 1.58 | 1.75 | 1.69 | 0.780 | 1.073 | 97.92 | 28.0 |
| 9.1 | -0.71 | -0.35 | -0.58 | 1.55 | 1.73 | 1.68 | 0.772 | 1.069 | 98.62 | 28.1 |
| 9.2 | -0.70 | -0.35 | -0.60 | 1.51 | 1.71 | 1.64 | 0.762 | 1.063 | 99.17 | 28.3 |
| 9.3 | -0.68 | -0.37 | -0.61 | 1.47 | 1.71 | 1.58 | 0.752 | 1.057 | 99.59 | 28.4 |
| 9.4 | -0.66 | -0.40 | -0.60 | 1.44 | 1.68 | 1.53 | 0.740 | 1.050 | 99.99 | 28.5 |
| 9.5 | -0.66 | -0.44 | -0.58 | 1.41 | 1.64 | 1.49 | 0.726 | 1.042 | 100.31 | 28.7 |
| 9.6 | -0.64 | -0.46 | -0.57 | 1.35 | 1.57 | 1.45 | 0.709 | 1.030 | 100.21 | 28.9 |
| 9.7 | -0.61 | -0.46 | -0.55 | 1.30 | 1.50 | 1.42 | 0.695 | 1.012 | 99.51 | 28.8 |
| 9.8 | -0.57 | -0.44 | -0.54 | 1.26 | 1.44 | 1.39 | 0.686 | 0.993 | 98.68 | 28.5 |
| 9.9 | -0.53 | -0.42 | -0.54 | 1.24 | 1.39 | 1.36 | 0.679 | 0.978 | 98.11 | 28.1 |
| 10.0 | -0.49 | -0.40 | -0.54 | 1.22 | 1.35 | 1.31 | 0.671 | 0.963 | 97.61 | 27.9 |
| 10.1 | -0.46 | -0.39 | -0.52 | 1.21 | 1.31 | 1.25 | 0.664 | 0.947 | 96.96 | 27.6 |
| 10.2 | -0.44 | -0.37 | -0.49 | 1.20 | 1.27 | 1.20 | 0.658 | 0.931 | 96.23 | 27.3 |
| 10.5 | -0.41 | -0.29 | -0.36 | 1.14 | 1.17 | 1.10 | 0.647 | 0.879 | 93.55 | 25.8 |
| 11.0 | -0.34 | -0.23 | -0.29 | 1.02 | 1.05 | 1.06 | 0.631 | 0.828 | 92.31 | 24.6 |
| 11.5 | -0.27 | -0.12 | -0.22 | 0.94 | 0.94 | 0.97 | 0.620 | 0.768 | 89.47 | 22.9 |
| 12.0 | -0.17 | -0.04 | -0.17 | 0.84 | 0.89 | 0.87 | 0.613 | 0.710 | 86.31 | 21.1 |
| 12.5 | -0.14 | -0.03 | -0.10 | 0.75 | 0.82 | 0.76 | 0.588 | 0.661 | 83.79 | 20.6 |
| 13.0 | -0.06 | 0.01 | -0.02 | 0.66 | 0.71 | 0.71 | 0.580 | 0.598 | 78.73 | 18.8 |
| 13.5 | 0.03 | 0.10 | 0.05 | 0.59 | 0.62 | 0.61 | 0.578 | 0.526 | 71.92 | 16.5 |
| 14.0 | 0.11 | 0.16 | 0.14 | 0.54 | 0.58 | 0.57 | 0.599 | 0.471 | 66.77 | 13.8 |
| 14.5 | 0.19 | 0.21 | 0.20 | 0.50 | 0.50 | 0.52 | 0.613 | 0.415 | 60.94 | 11.6 |
| 15.0 | 0.28 | 0.32 | 0.30 | 0.49 | 0.48 | 0.51 | 0.662 | 0.372 | 56.58 | 8.7 |
| 15.5 | 0.32 | 0.37 | 0.34 | 0.51 | 0.49 | 0.53 | 0.692 | 0.369 | 58.02 | 7.7 |
| 16.0 | 0.33 | 0.39 | 0.35 | 0.50 | 0.48 | 0.52 | 0.698 | 0.360 | 58.43 | 7.3 |
| 16.5 | 0.34 | 0.40 | 0.36 | 0.48 | 0.46 | 0.51 | 0.698 | 0.348 | 58.13 | 7.1 |
| 17.0 | 0.37 | 0.43 | 0.39 | 0.45 | 0.43 | 0.47 | 0.705 | 0.319 | 55.03 | 6.3 |
| 17.5 | 0.40 | 0.46 | 0.41 | 0.43 | 0.42 | 0.45 | 0.718 | 0.302 | 53.55 | 5.6 |
| 18.0 | 0.43 | 0.48 | 0.45 | 0.42 | 0.40 | 0.43 | 0.732 | 0.284 | 51.82 | 5.0 |
| 18.5 | 0.45 | 0.52 | 0.47 | 0.39 | 0.40 | 0.44 | 0.744 | 0.275 | 51.63 | 4.6 |
| 19.0 | 0.47 | 0.53 | 0.47 | 0.38 | 0.38 | 0.42 | 0.749 | 0.265 | 51.09 | 4.3 |
| 19.5 | 0.50 | 0.54 | 0.48 | 0.37 | 0.39 | 0.41 | 0.758 | 0.257 | 50.71 | 4.0 |
| 20.0 | 0.52 | 0.56 | 0.49 | 0.38 | 0.38 | 0.39 | 0.765 | 0.251 | 50.97 | 3.8 |
| 20.5 | 0.52 | 0.55 | 0.49 | 0.38 | 0.37 | 0.38 | 0.764 | 0.247 | 51.23 | 3.7 |
| 21.0 | 0.53 | 0.56 | 0.51 | 0.36 | 0.36 | 0.36 | 0.767 | 0.237 | 50.54 | 3.5 |
| 21.5 | 0.53 | 0.56 | 0.52 | 0.35 | 0.35 | 0.35 | 0.768 | 0.230 | 50.04 | 3.4 |
| 22.0 | 0.52 | 0.56 | 0.53 | 0.35 | 0.35 | 0.35 | 0.767 | 0.226 | 50.35 | 3.3 |

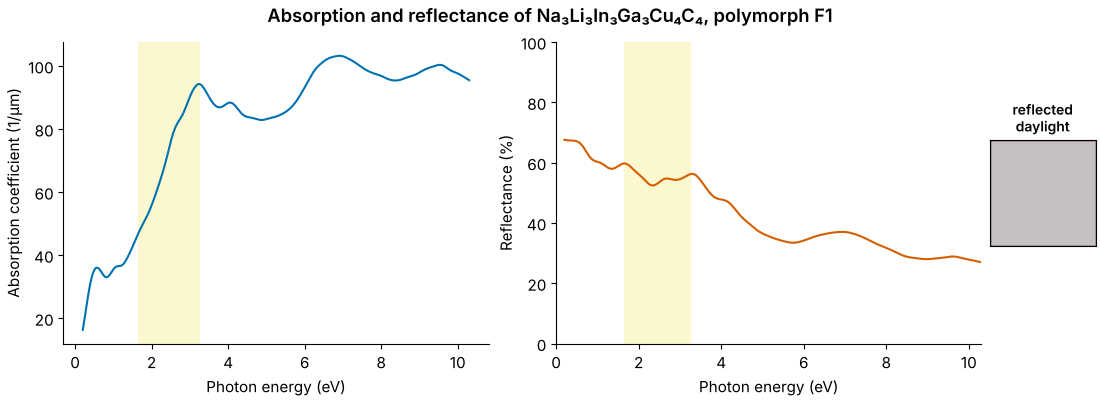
The absorption coefficient of the mean permittivity (left), and the reflectance face on as a mean over polarisations, smoothed by 0.05 eV (middle). Yellow marks the visible range. The square is the colour of reflected daylight.

Reflected daylight has the CIELAB coordinates L* 78, a* 3, b* -1, which is light grey.

#### Energy loss and films

A fast electron loses energy in proportion to −Im(1/ε), which peaks at a plasmon, where ε₁ passes through zero. A peak at which ε₁ stays far from zero comes from transitions between bands, and the main plasmon can lie above the range shown. Local fields, which are left out, move such peaks.

A free-standing film of thickness d passes the share |(1 − r²) e^(iδ) / (1 − r² e^(2iδ))|² of the light, with r = (√ε − 1)/(√ε + 1) and δ = 2π √ε d/λ. The table gives it in %, for the mean permittivity.

| Wavelength (nm) | 5 nm | 20 nm | 50 nm |
| --- | --- | --- | --- |
| 193 | 60.3 | 15.4 | 0.8 |
| 248 | 63.8 | 20.0 | 1.9 |
| 355 | 56.0 | 13.5 | 1.0 |
| 405 | 46.4 | 9.5 | 0.7 |
| 486 | 43.5 | 9.6 | 1.0 |
| 589 | 47.8 | 12.7 | 2.3 |
| 656 | 50.6 | 14.5 | 3.1 |
| 1064 | 59.9 | 21.2 | 6.0 |
| 1550 | 61.5 | 22.2 | 6.2 |
| 2500 | 48.0 | 12.4 | 2.8 |

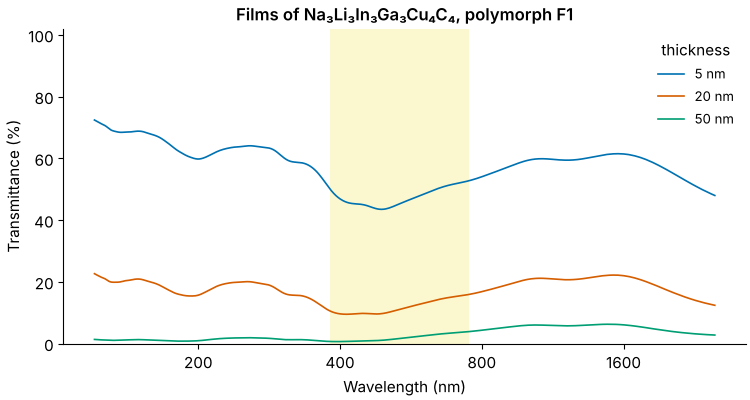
The transmittance of free-standing films of fine grains. Yellow marks the visible range.

#### Error bars

Each value was found again on each mesh alone. Its error bar is their standard deviation. The meshes are close to each other, and all have the same count along a₃, so that covers only part of the sampling's error, and not the smearing, the functional or the assumed damping. Every mesh has the carriers' plasma energies, whose own error is left out.

|  | Value | 2×2×2 | 3×2×2 | 4×3×2 | ± |
| --- | --- | --- | --- | --- | --- |
| Plasma edge along y, where ε₁ first rises through zero (eV) | 0.17 | 0.21 | 0.21 | 0.11 | 0.06 |
| Reflectance at 193 nm (%) | 36.1 | 37.9 | 34.8 | 35.7 | 1.6 |
| Reflectance at 450 nm (%) | 54.6 | 57.4 | 50.5 | 55.5 | 3.6 |
| Reflectance at 589 nm (%) | 54.9 | 57.8 | 51.9 | 54.6 | 3.0 |
| Reflectance at 1550 nm (%) | 62.1 | 61.6 | 59.7 | 64.9 | 2.6 |

#### Limits

n, k, α, the loss function and the films use the plain mean of ε, which is rough wherever ε₁ has unlike signs along the axes.



Further known sources of error: the limited number of empty bands.

## Fermi surface and conduction of Na3Li3In3Ga3Cu4C4 (F1)

The bands are VASP's, in r²SCAN, with a Hubbard U where the polymorph has one.

The values are those of state F1-1, which stands for 99% of the polymorph at 300 K. The other orderings are left out.

The cell, in Å, is the one relaxed in r²SCAN+rVV10, with 60 atoms. Tensors are in its Cartesian frame.

```
    6.3100     0.0031    -0.0037
   -1.9647     9.1039     0.0038
   -2.4203    -1.2233    17.2504
```

The density was found in r²SCAN without spin polarisation or U, in VASP, with plane waves to 500 eV on a 5×4×2 mesh. The levels were then calculated on a 12×8×4 mesh, at 196 distinct points, and BoltzTraP2's Fourier series carried them to an 81×55×33 one. All that took 7857 s on 60 CPUs (AMD EPYC). These are the levels of the 8 bands that come nearest to the Fermi level, in eV from VASP's value of it, at the 120 points where one is nearest.

| k | Band 249 | Band 250 | Band 251 | Band 252 | Band 253 | Band 254 | Band 255 | Band 256 |
| --- | --- | --- | --- | --- | --- | --- | --- | --- |
| (0.417, 0.125, 0) | −0.577 | −0.262 | −0.181 | 0.000 | 0.124 | 0.601 | 0.726 | 1.001 |
| (0.417, 0.125, 0.25) | −0.572 | −0.262 | −0.180 | 0.001 | 0.123 | 0.606 | 0.730 | 1.002 |
| (−0.417, −0.125, 0.25) | −0.575 | −0.261 | −0.180 | 0.003 | 0.124 | 0.604 | 0.726 | 0.998 |
| (0.417, 0.125, 0.5) | −0.570 | −0.261 | −0.179 | 0.004 | 0.123 | 0.609 | 0.731 | 0.999 |
| (−0.167, −0.25, 0.25) | −0.889 | −0.503 | −0.240 | −0.007 | 0.274 | 0.387 | 0.563 | 0.669 |
| (0.167, 0.25, 0) | −0.890 | −0.505 | −0.240 | −0.008 | 0.277 | 0.396 | 0.558 | 0.664 |
| (−0.083, 0.375, 0) | −0.859 | −0.806 | −0.568 | −0.454 | −0.009 | 0.293 | 0.384 | 0.552 |
| (−0.083, 0.375, 0.25) | −0.860 | −0.807 | −0.567 | −0.452 | −0.009 | 0.295 | 0.390 | 0.553 |
| (0.167, 0.25, 0.5) | −0.888 | −0.504 | −0.240 | −0.009 | 0.270 | 0.390 | 0.564 | 0.664 |
| (0.167, 0.25, 0.25) | −0.890 | −0.505 | −0.240 | −0.010 | 0.274 | 0.399 | 0.559 | 0.659 |
| (−0.25, 0.375, 0) | −0.965 | −0.688 | −0.383 | −0.225 | 0.011 | 0.263 | 0.507 | 0.771 |
| (0.25, −0.375, 0.25) | −0.966 | −0.685 | −0.384 | −0.224 | 0.011 | 0.262 | 0.506 | 0.771 |
| (−0.083, 0.375, 0.5) | −0.858 | −0.805 | −0.565 | −0.453 | −0.011 | 0.294 | 0.393 | 0.557 |
| (−0.167, 0.125, 0) | −0.949 | −0.831 | −0.526 | −0.353 | −0.137 | −0.012 | 0.039 | 0.358 |
| (−0.25, 0.375, 0.25) | −0.965 | −0.687 | −0.381 | −0.221 | 0.012 | 0.273 | 0.504 | 0.766 |
| (0.083, −0.375, 0.25) | −0.857 | −0.804 | −0.566 | −0.455 | −0.012 | 0.292 | 0.388 | 0.557 |
| (0.167, −0.125, 0.25) | −0.948 | −0.831 | −0.528 | −0.355 | −0.137 | −0.013 | 0.040 | 0.356 |
| (−0.25, 0.375, 0.5) | −0.966 | −0.684 | −0.382 | −0.220 | 0.013 | 0.272 | 0.503 | 0.765 |
| (0, 0.375, 0) | −0.900 | −0.817 | −0.381 | −0.302 | −0.014 | 0.185 | 0.466 | 0.685 |
| (−0.167, 0.125, 0.25) | −0.948 | −0.830 | −0.527 | −0.353 | −0.136 | −0.014 | 0.040 | 0.357 |
| (−0.167, 0.125, 0.5) | −0.947 | −0.830 | −0.528 | −0.354 | −0.136 | −0.014 | 0.040 | 0.356 |
| (0, 0.375, 0.25) | −0.899 | −0.822 | −0.380 | −0.299 | −0.015 | 0.188 | 0.469 | 0.688 |
| (0.25, 0.5, 0.25) | −0.828 | −0.756 | −0.395 | −0.086 | 0.017 | 0.361 | 0.618 | 0.905 |
| (0, −0.375, 0.25) | −0.898 | −0.818 | −0.382 | −0.300 | −0.018 | 0.186 | 0.471 | 0.685 |
| (0.25, 0.5, 0) | −0.828 | −0.757 | −0.394 | −0.087 | 0.019 | 0.361 | 0.618 | 0.912 |
| (−0.25, −0.25, 0.25) | −0.820 | −0.547 | −0.375 | −0.019 | 0.433 | 0.671 | 0.862 | 0.952 |
| (0, 0.375, 0.5) | −0.897 | −0.823 | −0.382 | −0.298 | −0.019 | 0.190 | 0.474 | 0.688 |
| (0.25, 0.5, 0.5) | −0.826 | −0.755 | −0.397 | −0.085 | 0.019 | 0.370 | 0.613 | 0.907 |
| (−0.25, 0.5, 0.25) | −0.826 | −0.756 | −0.397 | −0.086 | 0.021 | 0.370 | 0.614 | 0.914 |
| (0.5, 0.25, 0.25) | −0.439 | −0.188 | 0.022 | 0.205 | 0.440 | 0.506 | 0.703 | 0.897 |
| (0.5, 0.25, 0.5) | −0.440 | −0.189 | 0.022 | 0.203 | 0.441 | 0.506 | 0.701 | 0.893 |
| (0.25, 0.25, 0.5) | −0.821 | −0.546 | −0.375 | −0.024 | 0.428 | 0.674 | 0.866 | 0.947 |
| (−0.333, 0.125, 0) | −0.758 | −0.475 | −0.343 | −0.062 | 0.025 | 0.304 | 0.368 | 0.565 |
| (0.25, 0.25, 0) | −0.821 | −0.548 | −0.376 | −0.026 | 0.436 | 0.672 | 0.859 | 0.950 |
| (0.5, 0.25, 0) | −0.441 | −0.188 | 0.026 | 0.207 | 0.439 | 0.505 | 0.703 | 0.896 |
| (0.5, −0.25, 0.25) | −0.442 | −0.189 | 0.026 | 0.205 | 0.440 | 0.504 | 0.701 | 0.892 |
| (0.5, 0.375, 0.5) | −0.415 | 0.029 | 0.117 | 0.368 | 0.566 | 0.648 | 0.889 | 1.041 |
| (0.333, 0, 0) | −0.659 | −0.523 | −0.395 | −0.090 | 0.030 | 0.300 | 0.593 | 0.944 |
| (0.333, 0, 0.25) | −0.657 | −0.523 | −0.396 | −0.083 | 0.030 | 0.303 | 0.594 | 0.950 |
| (−0.333, 0, 0.25) | −0.659 | −0.523 | −0.396 | −0.085 | 0.030 | 0.302 | 0.595 | 0.949 |
| (0.25, 0.25, 0.25) | −0.821 | −0.547 | −0.375 | −0.030 | 0.431 | 0.675 | 0.864 | 0.945 |
| (0.333, −0.125, 0.25) | −0.757 | −0.474 | −0.343 | −0.062 | 0.030 | 0.306 | 0.375 | 0.563 |
| (0.333, 0, 0.5) | −0.658 | −0.523 | −0.397 | −0.077 | 0.030 | 0.304 | 0.596 | 0.955 |
| (−0.333, 0.125, 0.25) | −0.758 | −0.473 | −0.343 | −0.062 | 0.032 | 0.301 | 0.372 | 0.565 |
| (0.5, 0.375, 0.25) | −0.412 | 0.034 | 0.122 | 0.370 | 0.566 | 0.658 | 0.901 | 1.045 |
| (0.5, −0.375, 0.25) | −0.414 | 0.034 | 0.121 | 0.369 | 0.566 | 0.653 | 0.895 | 1.042 |
| (−0.333, 0.125, 0.5) | −0.757 | −0.472 | −0.342 | −0.063 | 0.037 | 0.303 | 0.379 | 0.563 |
| (0.333, 0.375, 0) | −0.510 | −0.316 | −0.225 | 0.038 | 0.217 | 0.631 | 0.953 | 1.089 |
| (0.333, 0.375, 0.25) | −0.510 | −0.317 | −0.224 | 0.038 | 0.214 | 0.631 | 0.960 | 1.106 |
| (0.083, 0, 0) | −1.003 | −0.837 | −0.711 | −0.541 | −0.322 | −0.039 | 0.151 | 0.381 |
| (0, 0.125, 0) | −0.911 | −0.846 | −0.659 | −0.504 | −0.232 | −0.039 | 0.146 | 0.400 |
| (0.167, 0.125, 0) | −0.948 | −0.572 | −0.517 | −0.039 | 0.044 | 0.242 | 0.392 | 0.682 |
| (0.5, 0.375, 0) | −0.411 | 0.039 | 0.126 | 0.372 | 0.566 | 0.663 | 0.907 | 1.047 |
| (−0.417, 0.375, 0) | −0.425 | −0.224 | 0.039 | 0.216 | 0.506 | 0.699 | 0.785 | 1.019 |
| (−0.083, 0, 0.25) | −1.004 | −0.837 | −0.710 | −0.542 | −0.323 | −0.039 | 0.145 | 0.378 |
| (−0.417, 0.375, 0.25) | −0.428 | −0.224 | 0.039 | 0.214 | 0.506 | 0.694 | 0.781 | 1.005 |
| (0.417, −0.375, 0.25) | −0.425 | −0.225 | 0.039 | 0.211 | 0.502 | 0.697 | 0.778 | 1.017 |
| (−0.167, −0.125, 0.25) | −0.952 | −0.572 | −0.517 | −0.039 | 0.041 | 0.242 | 0.386 | 0.681 |
| (−0.417, 0.375, 0.5) | −0.428 | −0.225 | 0.039 | 0.209 | 0.501 | 0.691 | 0.774 | 1.004 |
| (0.5, 0.5, 0.5) | −0.282 | −0.122 | 0.039 | 0.441 | 0.712 | 0.879 | 0.909 | 1.133 |
| (−0.333, 0.25, 0) | −0.657 | −0.403 | −0.200 | −0.059 | 0.040 | 0.213 | 0.429 | 0.799 |
| (0.167, 0.125, 0.25) | −0.947 | −0.571 | −0.517 | −0.040 | 0.046 | 0.235 | 0.397 | 0.680 |
| (0.167, 0.125, 0.5) | −0.952 | −0.572 | −0.517 | −0.040 | 0.043 | 0.235 | 0.391 | 0.679 |
| (0.25, 0.125, 0.5) | −0.770 | −0.589 | −0.399 | −0.040 | 0.261 | 0.372 | 0.614 | 0.869 |
| (0, 0.125, 0.25) | −0.908 | −0.841 | −0.657 | −0.504 | −0.232 | −0.041 | 0.144 | 0.406 |
| (−0.333, −0.375, 0.25) | −0.511 | −0.319 | −0.226 | 0.041 | 0.217 | 0.631 | 0.946 | 1.079 |
| (−0.25, −0.125, 0.25) | −0.768 | −0.590 | −0.399 | −0.041 | 0.263 | 0.371 | 0.619 | 0.867 |
| (0.333, 0.375, 0.5) | −0.511 | −0.320 | −0.225 | 0.041 | 0.213 | 0.631 | 0.952 | 1.097 |
| (0.333, −0.25, 0.25) | −0.659 | −0.401 | −0.198 | −0.060 | 0.042 | 0.212 | 0.430 | 0.804 |
| (0, −0.125, 0.25) | −0.912 | −0.844 | −0.664 | −0.504 | −0.231 | −0.042 | 0.145 | 0.400 |
| (0.083, 0.125, 0) | −0.863 | −0.733 | −0.608 | −0.289 | −0.043 | 0.091 | 0.175 | 0.406 |
| (0.083, 0.125, 0.25) | −0.859 | −0.733 | −0.607 | −0.291 | −0.043 | 0.092 | 0.174 | 0.412 |
| (0.5, 0.5, 0.25) | −0.279 | −0.114 | 0.043 | 0.443 | 0.733 | 0.879 | 0.921 | 1.135 |
| (−0.083, −0.125, 0.25) | −0.866 | −0.733 | −0.608 | −0.289 | −0.043 | 0.088 | 0.168 | 0.406 |
| (0, 0.125, 0.5) | −0.909 | −0.840 | −0.663 | −0.503 | −0.230 | −0.043 | 0.143 | 0.405 |
| (0.083, 0.125, 0.5) | −0.861 | −0.733 | −0.607 | −0.291 | −0.043 | 0.089 | 0.167 | 0.412 |
| (−0.333, 0.25, 0.25) | −0.657 | −0.401 | −0.197 | −0.059 | 0.044 | 0.216 | 0.430 | 0.799 |
| (0.5, 0.5, 0) | −0.276 | −0.107 | 0.046 | 0.446 | 0.752 | 0.879 | 0.937 | 1.137 |
| (0.083, 0, 0.25) | −0.999 | −0.836 | −0.712 | −0.538 | −0.321 | −0.046 | 0.154 | 0.383 |
| (0.25, 0.125, 0.25) | −0.768 | −0.588 | −0.399 | −0.046 | 0.263 | 0.373 | 0.614 | 0.865 |
| (0.083, 0, 0.5) | −1.000 | −0.836 | −0.712 | −0.539 | −0.321 | −0.046 | 0.147 | 0.379 |
| (−0.333, 0.25, 0.5) | −0.660 | −0.400 | −0.195 | −0.060 | 0.046 | 0.215 | 0.431 | 0.804 |
| (0.25, 0.125, 0) | −0.766 | −0.589 | −0.400 | −0.047 | 0.265 | 0.371 | 0.618 | 0.864 |
| (0.25, 0, 0.5) | −0.756 | −0.712 | −0.394 | −0.226 | −0.047 | 0.152 | 0.403 | 0.583 |
| (0.25, 0, 0.25) | −0.753 | −0.713 | −0.392 | −0.227 | −0.049 | 0.151 | 0.406 | 0.575 |
| (−0.25, 0, 0.25) | −0.752 | −0.714 | −0.396 | −0.225 | −0.051 | 0.154 | 0.402 | 0.586 |
| (0.25, 0, 0) | −0.749 | −0.714 | −0.393 | −0.227 | −0.053 | 0.153 | 0.404 | 0.578 |
| (−0.417, −0.25, 0.25) | −0.458 | −0.263 | −0.149 | −0.062 | 0.470 | 0.595 | 0.863 | 1.016 |
| (0.417, 0.25, 0.5) | −0.459 | −0.263 | −0.149 | −0.063 | 0.471 | 0.597 | 0.871 | 1.020 |
| (0.417, 0.25, 0) | −0.459 | −0.263 | −0.149 | −0.065 | 0.470 | 0.595 | 0.864 | 1.023 |
| (0.417, 0.25, 0.25) | −0.460 | −0.262 | −0.150 | −0.066 | 0.471 | 0.597 | 0.872 | 1.026 |
| (0.333, −0.375, 0.25) | −0.720 | −0.474 | −0.121 | 0.067 | 0.262 | 0.495 | 0.659 | 0.846 |
| (−0.333, 0.375, 0) | −0.720 | −0.476 | −0.118 | 0.068 | 0.260 | 0.499 | 0.658 | 0.847 |
| (0.083, 0.25, 0.25) | −0.939 | −0.537 | −0.295 | −0.185 | 0.068 | 0.183 | 0.369 | 0.521 |
| (0.083, 0.25, 0.5) | −0.941 | −0.536 | −0.296 | −0.185 | 0.068 | 0.183 | 0.358 | 0.524 |
| (0.083, 0.25, 0) | −0.939 | −0.536 | −0.295 | −0.184 | 0.069 | 0.182 | 0.364 | 0.525 |
| (−0.083, −0.25, 0.25) | −0.941 | −0.535 | −0.296 | −0.184 | 0.069 | 0.183 | 0.353 | 0.527 |
| (−0.167, 0.375, 0.5) | −0.961 | −0.840 | −0.605 | −0.545 | −0.069 | 0.213 | 0.547 | 0.749 |
| (−0.167, 0.375, 0.25) | −0.965 | −0.841 | −0.605 | −0.548 | −0.070 | 0.215 | 0.548 | 0.746 |
| (−0.167, 0.375, 0) | −0.966 | −0.841 | −0.606 | −0.546 | −0.071 | 0.203 | 0.549 | 0.743 |
| (0.167, −0.375, 0.25) | −0.962 | −0.840 | −0.607 | −0.544 | −0.071 | 0.202 | 0.548 | 0.747 |
| (−0.333, 0.375, 0.5) | −0.720 | −0.472 | −0.121 | 0.071 | 0.262 | 0.494 | 0.657 | 0.838 |
| (−0.333, 0.375, 0.25) | −0.721 | −0.474 | −0.117 | 0.072 | 0.261 | 0.498 | 0.656 | 0.839 |
| (0.167, 0, 0.5) | −0.767 | −0.718 | −0.600 | −0.416 | −0.195 | 0.073 | 0.266 | 0.358 |
| (−0.25, 0.25, 0.25) | −0.738 | −0.675 | −0.337 | −0.201 | −0.074 | 0.144 | 0.396 | 0.501 |
| (−0.25, 0.25, 0.5) | −0.738 | −0.676 | −0.336 | −0.201 | −0.074 | 0.142 | 0.398 | 0.501 |
| (0.167, 0, 0.25) | −0.767 | −0.716 | −0.600 | −0.417 | −0.193 | 0.076 | 0.268 | 0.358 |
| (0.083, 0.5, 0) | −0.884 | −0.692 | −0.454 | −0.308 | −0.077 | 0.294 | 0.486 | 0.736 |
| (−0.083, 0.5, 0.25) | −0.885 | −0.693 | −0.451 | −0.310 | −0.077 | 0.297 | 0.493 | 0.738 |
| (−0.25, 0.25, 0) | −0.739 | −0.675 | −0.338 | −0.205 | −0.078 | 0.141 | 0.393 | 0.502 |
| (−0.417, 0.25, 0.25) | −0.371 | −0.253 | −0.106 | 0.078 | 0.240 | 0.382 | 0.605 | 0.888 |
| (0.083, 0.5, 0.25) | −0.885 | −0.692 | −0.454 | −0.304 | −0.078 | 0.291 | 0.496 | 0.735 |
| (−0.417, 0.25, 0.5) | −0.371 | −0.252 | −0.107 | 0.078 | 0.244 | 0.379 | 0.606 | 0.886 |
| (−0.167, 0, 0.25) | −0.765 | −0.720 | −0.600 | −0.414 | −0.199 | 0.079 | 0.266 | 0.358 |
| (0.25, −0.25, 0.25) | −0.739 | −0.676 | −0.338 | −0.204 | −0.079 | 0.139 | 0.396 | 0.502 |
| (0.417, −0.25, 0.25) | −0.371 | −0.252 | −0.107 | 0.079 | 0.239 | 0.385 | 0.602 | 0.892 |
| (0.083, 0.5, 0.5) | −0.885 | −0.692 | −0.451 | −0.307 | −0.079 | 0.294 | 0.502 | 0.737 |
| (−0.417, 0.25, 0) | −0.371 | −0.253 | −0.106 | 0.080 | 0.235 | 0.388 | 0.600 | 0.895 |
| (0.167, 0, 0) | −0.766 | −0.718 | −0.600 | −0.414 | −0.197 | 0.081 | 0.268 | 0.358 |
| (0.333, 0.5, 0) | −0.854 | −0.340 | −0.084 | 0.171 | 0.265 | 0.507 | 0.770 | 1.007 |

For the density VASP printed:

```
       N       E                     dE             d eps       ncg     rms          rms(c)
DAV:   1    -0.628917539940E+03   -0.62892E+03   -0.99614E+00 24255   0.318E+01    0.458E+00
DAV:   2    -0.627602995975E+03    0.13145E+01   -0.70766E+00 25245   0.430E+01    0.612E+00
DAV:   3    -0.627495454119E+03    0.10754E+00   -0.19141E+00 25830   0.127E+01    0.264E+00
DAV:   4    -0.627484114490E+03    0.11340E-01   -0.46969E-01 26235   0.554E+00    0.206E+00
DAV:   5    -0.627471003068E+03    0.13111E-01   -0.12418E-01 26250   0.389E+00    0.128E+00
DAV:   6    -0.627469880011E+03    0.11231E-02   -0.11212E-01 27045   0.250E+00    0.507E-01
DAV:   7    -0.627469947368E+03   -0.67357E-04   -0.31202E-02 26610   0.185E+00    0.333E-01
DAV:   8    -0.627469615165E+03    0.33220E-03   -0.72064E-03 26595   0.742E-01    0.222E-01
DAV:   9    -0.627469303973E+03    0.31119E-03   -0.30173E-03 24465   0.402E-01    0.965E-02
DAV:  10    -0.627469196688E+03    0.10729E-03   -0.50000E-04 15300   0.320E-01    0.603E-02
DAV:  11    -0.627469173511E+03    0.23177E-04   -0.31425E-04 12990   0.215E-01    0.351E-02
DAV:  12    -0.627469105030E+03    0.68481E-04   -0.15859E-04 10365   0.173E-01    0.149E-02
DAV:  13    -0.627469099802E+03    0.52281E-05   -0.10568E-04 10230   0.154E-01
   1 F= -.62746910E+03 E0= -.62744835E+03  d E =-.415034E-01
```

### The Fermi surface

Counting the electrons on the fine mesh at 300 K puts the Fermi level −2 meV from VASP's. The sheets are:

| Band | Share of the zone filled | States per eV and cell | Speed (10⁶ m/s) | Width (eV) |
| --- | --- | --- | --- | --- |
| 250 | 0.992 | 0.362 | 0.41 | 0.96 |
| 251 | 0.897 | 1.16 | 0.41 | 0.95 |
| 252 | 0.683 | 2.80 | 0.45 | 1.13 |
| 253 | 0.346 | 3.08 | 0.36 | 1.25 |
| 254 | 0.080 | 1.22 | 0.34 | 1.03 |
| 255 | 0.002 | 0.146 | 0.31 | 0.96 |

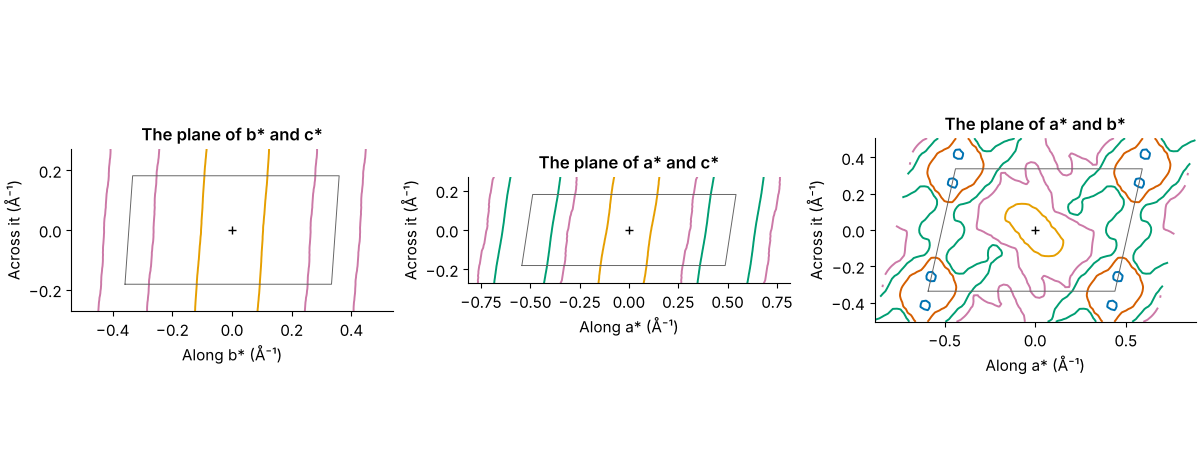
The Fermi surface of Na3Li3In3Ga3Cu4C4 (F1), cut by three planes through Γ, which the cross marks. The grey outline is one cell of the reciprocal lattice, whose a*, b* and c* lie along the Cartesian directions (0.97, 0.21, 0.15), (0.00, 1.00, 0.07) and (0.00, 0.00, 1.00). Colours tell the bands apart.

### Conduction

With one time τ between collisions, σ/τ = e² ∑ vv (−∂f/∂E) over a unit volume. At 300 K, in 10¹⁹ S/(m s), it is:

```
   12.498    -0.272    -0.007
   -0.272     9.820     0.003
   -0.007     0.003     0.007
```

Each principal value gives a plasma energy ħ√(σ/τε₀). With one free path λ instead, σ/λ is the same sum with each term over its speed. In 10¹⁴ S/m² it is:

```
    2.900    -0.026    -0.002
   -0.026     2.336     0.001
   -0.002     0.001     0.002
```

6 bands cross the Fermi level, with 0.15 states per eV and atom and a root mean square speed of 0.40×10⁶ m/s. The unscreened plasma energies along the principal axes are 0.059, 2.2 and 2.5 eV. The product of the resistivity and the free path is 57×10⁻¹⁶ Ω m², the inverse of the mean σ/λ, which is for grains side by side.

| T (K) | Fermi level (meV) | States per eV and atom | σ/τ (S/(m s)) | σ/τ on the coarser mesh | S (μV/K) | S on the coarser mesh |
| --- | --- | --- | --- | --- | --- | --- |
| 300 | −2 | 0.146 | 7.44×10¹⁹ | 4.63×10¹⁹ | +1.5 | +4.7 |
| 600 | −2 | 0.150 | 7.26×10¹⁹ | 4.70×10¹⁹ | −1.6 | +5.8 |
| 900 | −4 | 0.150 | 7.17×10¹⁹ | 4.80×10¹⁹ | −3.9 | +5.8 |

### Limits

The crystal conducts over twenty times worse along (0.00, 0.00, 1.00) than across it, so band transport hardly applies that way. A mesh twice as coarse, on the same density, changes the mean σ/τ by 38%, and a Fourier series smooths the places where bands cross. Spin–orbit coupling is left out. The time between collisions wasn't calculated, since that needs the coupling to phonons, so no resistivity is predicted. One time for all carriers often gives a metal's Seebeck coefficient the wrong sign.
